# Simulated properties of Zr5Po4F12, polymorph S14

The nominal charges in Zr5Po4F12 are Zr +4, Po -2 and F -1. A structure search gave the polymorphs and their orderings their names. PET-MAD and PET-OMat are open learned potentials, and are named wherever they're used. These logs supplement a report on the compound, whose other calculations supply the inputs that aren't derived here.

S14, an ordered state, as partly relaxed in r²SCAN+rVV10 with no U, in fractional coordinates:
P1; a 7.901, b 7.920, c 14.380, α 100.6, β 96.7, γ 107.7
Zr 0.771 0.847 0.759
Zr 0.541 0.414 0.247
Zr 0.708 0.976 0.259
Zr 0.695 0.793 0.503
Zr 0.650 0.075 0.023
Zr 0.271 0.851 0.756
Zr 0.043 0.405 0.274
Zr 0.216 0.996 0.282
Zr 0.193 0.795 0.497
Zr 0.156 0.072 0.024
Po 0.504 0.405 0.040
Po 0.127 0.157 0.823
Po 0.498 0.704 0.876
Po 0.909 0.598 0.613
Po 0.016 0.415 0.067
Po 0.630 0.160 0.823
Po 0.008 0.704 0.882
Po 0.417 0.591 0.614
F 0.634 0.875 0.114
F 0.939 0.911 0.289
F 0.781 0.987 0.625
F 0.710 0.958 0.403
F 0.630 0.567 0.395
F 0.260 0.021 0.433
F 0.157 0.231 0.335
F 0.878 0.989 0.016
F 0.956 0.852 0.467
F 0.621 0.695 0.246
F 0.322 0.499 0.277
F 0.837 0.237 0.342
F 0.102 0.883 0.143
F 0.915 0.132 0.193
F 0.286 0.976 0.623
F 0.428 0.905 0.254
F 0.105 0.528 0.424
F 0.618 0.173 0.187
F 0.469 0.221 0.333
F 0.374 0.978 0.037
F 0.439 0.812 0.455
F 0.823 0.497 0.268
F 0.288 0.186 0.182
F 0.145 0.728 0.312
Zr has 7 or 8 Po/F at 1.99–3.26 Å (uncounted ones from 2.56).
By those neighbours, the Zr polyhedra share corners, edges and faces with one another and form a three-dimensional network. All the bonds between cations and anions together form a three-dimensional network.

A calculation below may use another cell or other axes, or relax the structure again.

## Charges and bonding of Zr5Po4F12 in polymorph S14

It is one ordered structure, in space group P1.

Bader's analysis divides space at the surfaces across which the electron density has no gradient, so that each nucleus has a basin. The basins were found in the density of all electrons, rebuilt from the projector-augmented waves, with the weights of Yu and Trinkle in critic2. The smooth valence density was then added up in them, since a grid can't resolve the cusps at the nuclei.

The cell has 42 atoms, and these vectors in Å, which fix the axes x, y and z and all fractional coordinates: a₁ = (7.9008, 0.0000, 0.0000); a₂ = (-2.4065, 7.5460, 0.0000); a₃ = (-1.6766, -3.3054, 13.8943). The density is that of r²SCAN+rVV10 in VASP at 600 eV, on a 3×3×2 mesh of k-points, and is tabulated on a grid of 120×120×216 points.

```
       N       E                     dE             d eps       ncg     rms          rms(c)
DAV:   1    -0.908999414337E+03   -0.90900E+03   -0.19644E+01  7680   0.173E+01    0.472E+00
DAV:   2    -0.908278012930E+03    0.72140E+00   -0.24161E+00  8712   0.120E+01    0.184E+00
DAV:   3    -0.908273336810E+03    0.46761E-02   -0.59001E-01  9248   0.280E+00    0.102E+00
DAV:   4    -0.908270549516E+03    0.27873E-02   -0.82107E-02  8944   0.172E+00    0.421E-01
DAV:   5    -0.908269961297E+03    0.58822E-03   -0.20591E-02  9072   0.607E-01    0.124E-01
DAV:   6    -0.908270308678E+03   -0.34738E-03   -0.42946E-03  9328   0.282E-01    0.914E-02
DAV:   7    -0.908270322239E+03   -0.13561E-04   -0.95349E-04  8240   0.163E-01    0.264E-02
DAV:   8    -0.908270330631E+03   -0.83922E-05   -0.19048E-04  5888   0.542E-02    0.103E-02
DAV:   9    -0.908270335563E+03   -0.49318E-05   -0.43840E-05  4224   0.376E-02
   1 F= -.90827034E+03 E0= -.90827034E+03  d E =-.181108E-27
```

This is critic2's table, with the atoms in order of atomic number. Volumes are in bohr³, each of 0.14818 Å³. The last column has the valence electrons in each basin, and the columns cp, ncp and mult, which label the sites, aren't used. Nor are Pop and Lap, the sums of the whole density and its Laplacian, which the cusps spoil.

```
* Integrated atomic properties
# Integrable properties 1 to 4
# Id   cp   ncp   Name  Z   mult     Volume            Pop             Lap          electrons
  1    1    1      F    9   --   9.25103801E+01  9.74611046E+00  1.73568539E+01  7.73509707E+00
  2    2    2      F    9   --   8.35152275E+01  9.67567660E+00  7.83666935E-01  7.72968150E+00
  3    3    3      F    9   --   1.31661224E+02  9.74619335E+00 -9.09654286E-01  7.76889088E+00
  4    4    4      F    9   --   1.07163312E+02  9.86742596E+00  1.40910388E+00  7.73774235E+00
  5    5    5      F    9   --   9.43994217E+01  9.70513285E+00  1.59003440E-02  7.75168849E+00
  6    6    6      F    9   --   1.14302827E+02  9.67830611E+00 -2.39295873E-01  7.73220336E+00
  7    7    7      F    9   --   8.93789651E+01  9.69497200E+00  2.66239604E-01  7.73433423E+00
  8    8    8      F    9   --   8.34479522E+01  9.73034436E+00  2.55679447E+01  7.78818535E+00
  9    9    9      F    9   --   1.00529889E+02  9.74875180E+00 -4.85189945E-01  7.75831476E+00
  10   10   10     F    9   --   8.44205266E+01  9.71138999E+00  1.36460361E-02  7.75190719E+00
  11   11   11     F    9   --   8.61212251E+01  9.76880337E+00  4.61325351E-01  7.74759576E+00
  12   12   12     F    9   --   9.77995289E+01  9.69839930E+00  8.14746394E-01  7.73190260E+00
  13   13   13     F    9   --   1.01811158E+02  9.77790702E+00  8.46166599E-01  7.74026959E+00
  14   14   14     F    9   --   7.08165063E+01  9.80018235E+00 -1.22099030E+00  7.77674983E+00
  15   15   15     F    9   --   1.21865767E+02  9.74001739E+00 -1.01991864E+00  7.76810803E+00
  16   16   16     F    9   --   9.13145241E+01  9.70531716E+00 -7.11207056E+00  7.73721226E+00
  17   17   17     F    9   --   9.25213899E+01  9.68342562E+00  2.36781181E-01  7.74886575E+00
  18   18   18     F    9   --   7.16329949E+01  9.77618062E+00 -1.83464390E+01  7.79822771E+00
  19   19   19     F    9   --   9.78980579E+01  9.72537868E+00 -2.48601935E-01  7.74038578E+00
  20   20   20     F    9   --   8.82049610E+01  9.81296227E+00  1.63222125E+01  7.77903983E+00
  21   21   21     F    9   --   9.40341341E+01  9.72476380E+00 -1.06607809E+00  7.76249137E+00
  22   22   22     F    9   --   8.64677914E+01  9.75800841E+00 -2.35362666E+00  7.74796071E+00
  23   23   23     F    9   --   7.07997613E+01  9.75545422E+00  7.08451219E-02  7.79799396E+00
  24   24   24     F    9   --   8.31225027E+01  9.72467923E+00  1.66428318E-01  7.77716102E+00
  25   25   25     Zr   40  --   1.10771049E+02  3.70574904E+01 -2.27995563E-01  1.03523334E+01
  26   26   26     Zr   40  --   7.13324881E+01  3.58272152E+01 -4.95924963E-01  9.36030696E+00
  27   27   27     Zr   40  --   6.26267069E+01  4.47805338E+01  2.15960819E+01  9.09202130E+00
  28   28   28     Zr   40  --   7.86923264E+01  3.60471889E+01  9.42582945E-01  9.46256768E+00
  29   29   29     Zr   40  --   9.17419623E+01  8.82387091E+01 -4.00567852E+01  9.85591715E+00
  30   30   30     Zr   40  --   1.10730611E+02  3.69050298E+01  3.80458803E-01  1.03294261E+01
  31   31   31     Zr   40  --   7.22440249E+01  3.59578567E+01  4.47624298E-01  9.36144476E+00
  32   32   32     Zr   40  --   6.35138816E+01  3.59631603E+01  3.66820124E+00  9.09224345E+00
  33   33   33     Zr   40  --   7.52871493E+01  3.70181716E+01  1.26970135E+00  9.39296417E+00
  34   34   34     Zr   40  --   9.16644684E+01  3.63670686E+01 -9.17654433E+00  9.84786721E+00
  35   35   35     Po   84  --   2.81633357E+02  7.88784334E+01 -7.22995819E+00  1.86480614E+01
  36   36   36     Po   84  --   3.20454903E+02  8.31844644E+01 -4.36534893E+00  1.87222456E+01
  37   37   37     Po   84  --   2.81055115E+02  8.03237672E+01 -1.42849254E+00  1.86329195E+01
  38   38   38     Po   84  --   3.65748688E+02  8.05957422E+01  1.02401798E+00  1.88223155E+01
  39   39   39     Po   84  --   3.00832858E+02  8.12257784E+01 -1.43669805E+00  1.86987994E+01
  40   40   40     Po   84  --   3.19011664E+02  7.89796064E+01 -1.36664847E+00  1.87180987E+01
  41   41   41     Po   84  --   2.93112202E+02  7.86131211E+01  4.28940221E+00  1.86659566E+01
  42   42   42     Po   84  --   3.63930666E+02  8.35773578E+01  8.36330064E-01  1.88025040E+01
------------------------------------------------------------------------------------------------
  Sum                            5.59012415E+03  1.30329648E+03 -1.14388499E-11  4.32000002E+02
```

critic2 took 10.8 s, reading the grids included, with 16 threads (AMD EPYC).

The basins hold 432.000 of the cell's 432 valence electrons, and fill 828.37 of its 828.37 Å³. An atom's charge is the valence count that the calculation gives it, less the electrons N in its basin. Its radius is that of a sphere of the basin's volume.

| Site | Atoms | Fractional position | Valence | N | Charge (e) | Volume (Å³) | Radius (Å) |
| --- | --- | --- | --- | --- | --- | --- | --- |
| Zr1 | 1 | 0.771 0.847 0.759 | 12 | 10.352 | +1.648 | 16.41 | 1.58 |
| Zr2 | 1 | 0.541 0.414 0.247 | 12 | 9.360 | +2.640 | 10.57 | 1.36 |
| Zr3 | 1 | 0.708 0.976 0.259 | 12 | 9.092 | +2.908 | 9.28 | 1.30 |
| Zr4 | 1 | 0.695 0.793 0.503 | 12 | 9.463 | +2.537 | 11.66 | 1.41 |
| Zr5 | 1 | 0.650 0.075 0.023 | 12 | 9.856 | +2.144 | 13.59 | 1.48 |
| Zr6 | 1 | 0.271 0.851 0.756 | 12 | 10.329 | +1.671 | 16.41 | 1.58 |
| Zr7 | 1 | 0.043 0.405 0.274 | 12 | 9.361 | +2.639 | 10.71 | 1.37 |
| Zr8 | 1 | 0.216 0.996 0.282 | 12 | 9.092 | +2.908 | 9.41 | 1.31 |
| Zr9 | 1 | 0.193 0.795 0.497 | 12 | 9.393 | +2.607 | 11.16 | 1.39 |
| Zr10 | 1 | 0.156 0.072 0.024 | 12 | 9.848 | +2.152 | 13.58 | 1.48 |
| Po1 | 1 | 0.504 0.405 0.040 | 18 | 18.648 | -0.648 | 41.73 | 2.15 |
| Po2 | 1 | 0.127 0.157 0.823 | 18 | 18.722 | -0.722 | 47.49 | 2.25 |
| Po3 | 1 | 0.498 0.704 0.876 | 18 | 18.633 | -0.633 | 41.65 | 2.15 |
| Po4 | 1 | 0.909 0.598 0.613 | 18 | 18.822 | -0.822 | 54.20 | 2.35 |
| Po5 | 1 | 0.016 0.415 0.067 | 18 | 18.699 | -0.699 | 44.58 | 2.20 |
| Po6 | 1 | 0.630 0.160 0.823 | 18 | 18.718 | -0.718 | 47.27 | 2.24 |
| Po7 | 1 | 0.008 0.704 0.882 | 18 | 18.666 | -0.666 | 43.43 | 2.18 |
| Po8 | 1 | 0.417 0.591 0.614 | 18 | 18.802 | -0.802 | 53.93 | 2.34 |
| F1 | 1 | 0.634 0.875 0.114 | 7 | 7.735 | -0.735 | 13.71 | 1.48 |
| F2 | 1 | 0.939 0.911 0.289 | 7 | 7.730 | -0.730 | 12.38 | 1.43 |
| F3 | 1 | 0.781 0.987 0.625 | 7 | 7.769 | -0.769 | 19.51 | 1.67 |
| F4 | 1 | 0.710 0.958 0.403 | 7 | 7.738 | -0.738 | 15.88 | 1.56 |
| F5 | 1 | 0.630 0.567 0.395 | 7 | 7.752 | -0.752 | 13.99 | 1.49 |
| F6 | 1 | 0.260 0.021 0.433 | 7 | 7.732 | -0.732 | 16.94 | 1.59 |
| F7 | 1 | 0.157 0.231 0.335 | 7 | 7.734 | -0.734 | 13.24 | 1.47 |
| F8 | 1 | 0.878 0.989 0.016 | 7 | 7.788 | -0.788 | 12.37 | 1.43 |
| F9 | 1 | 0.956 0.852 0.467 | 7 | 7.758 | -0.758 | 14.90 | 1.53 |
| F10 | 1 | 0.621 0.695 0.246 | 7 | 7.752 | -0.752 | 12.51 | 1.44 |
| F11 | 1 | 0.322 0.499 0.277 | 7 | 7.748 | -0.748 | 12.76 | 1.45 |
| F12 | 1 | 0.837 0.237 0.342 | 7 | 7.732 | -0.732 | 14.49 | 1.51 |
| F13 | 1 | 0.102 0.883 0.143 | 7 | 7.740 | -0.740 | 15.09 | 1.53 |
| F14 | 1 | 0.915 0.132 0.193 | 7 | 7.777 | -0.777 | 10.49 | 1.36 |
| F15 | 1 | 0.286 0.976 0.623 | 7 | 7.768 | -0.768 | 18.06 | 1.63 |
| F16 | 1 | 0.428 0.905 0.254 | 7 | 7.737 | -0.737 | 13.53 | 1.48 |
| F17 | 1 | 0.105 0.528 0.424 | 7 | 7.749 | -0.749 | 13.71 | 1.48 |
| F18 | 1 | 0.618 0.173 0.187 | 7 | 7.798 | -0.798 | 10.61 | 1.36 |
| F19 | 1 | 0.469 0.221 0.333 | 7 | 7.740 | -0.740 | 14.51 | 1.51 |
| F20 | 1 | 0.374 0.978 0.037 | 7 | 7.779 | -0.779 | 13.07 | 1.46 |
| F21 | 1 | 0.439 0.812 0.455 | 7 | 7.763 | -0.763 | 13.93 | 1.49 |
| F22 | 1 | 0.823 0.497 0.268 | 7 | 7.748 | -0.748 | 12.81 | 1.45 |
| F23 | 1 | 0.288 0.186 0.182 | 7 | 7.798 | -0.798 | 10.49 | 1.36 |
| F24 | 1 | 0.145 0.728 0.312 | 7 | 7.777 | -0.777 | 12.32 | 1.43 |

For an error bar the charges were found again in r²SCAN with lighter settings: 500 eV, a 2×2×1 mesh, a grid of 96×96×180 points and no rVV10.

```
* Integrated atomic properties
# Integrable properties 1 to 4
# Id   cp   ncp   Name  Z   mult     Volume            Pop             Lap          electrons
  1    1    1      F    9   --   9.28424396E+01  9.72882470E+00  9.00706510E-01  7.73733253E+00
  2    2    2      F    9   --   8.33938719E+01  9.75174839E+00  1.30246804E+00  7.73043204E+00
  3    3    3      F    9   --   1.32922277E+02  9.71551733E+00 -1.78740132E-01  7.76819874E+00
  4    4    4      F    9   --   1.07882708E+02  9.72300775E+00  2.53138332E-01  7.73992157E+00
  5    5    5      F    9   --   9.47654316E+01  9.67126331E+00  1.33805828E-02  7.75360467E+00
  6    6    6      F    9   --   1.14726282E+02  1.03764341E+01  1.11240979E+00  7.73403009E+00
  7    7    7      F    9   --   8.88442557E+01  9.79305383E+00  9.06679924E-01  7.73563693E+00
  8    8    8      F    9   --   8.33353957E+01  9.95211253E+00  1.28447491E+00  7.78758283E+00
  9    9    9      F    9   --   1.00488938E+02  9.89071910E+00  1.02587280E+00  7.75895058E+00
  10   10   10     F    9   --   8.43515717E+01  9.64802446E+00  9.51446870E-02  7.75243800E+00
  11   11   11     F    9   --   8.59009971E+01  1.01521640E+01  5.06336616E+00  7.74760298E+00
  12   12   12     F    9   --   9.73489565E+01  9.63258390E+00 -6.12136685E-01  7.73319560E+00
  13   13   13     F    9   --   1.02114711E+02  9.79101655E+00  1.18503019E+00  7.74119685E+00
  14   14   14     F    9   --   7.07267320E+01  9.80194142E+00 -6.82239306E-02  7.77730940E+00
  15   15   15     F    9   --   1.22020113E+02  9.67694930E+00  9.08280049E-01  7.76765638E+00
  16   16   16     F    9   --   9.11302781E+01  9.87394846E+00  3.38136312E+00  7.73770618E+00
  17   17   17     F    9   --   9.28061424E+01  9.73272328E+00  8.34889462E-01  7.74992009E+00
  18   18   18     F    9   --   7.16228039E+01  9.68579226E+00  5.99187826E-01  7.79935210E+00
  19   19   19     F    9   --   9.72434319E+01  9.97245464E+00  1.04060661E+00  7.74184328E+00
  20   20   20     F    9   --   8.80483169E+01  9.84076960E+00  2.56123996E+00  7.77788841E+00
  21   21   21     F    9   --   9.37984936E+01  9.96611358E+00  2.12628086E-01  7.76320096E+00
  22   22   22     F    9   --   8.62786752E+01  9.72604211E+00  2.88605841E+00  7.74795864E+00
  23   23   23     F    9   --   7.08130745E+01  9.78626189E+00 -8.16683821E-02  7.79966038E+00
  24   24   24     F    9   --   8.30126000E+01  9.90816279E+00 -2.44473117E+00  7.77731096E+00
  25   25   25     Zr   40  --   1.11334736E+02  3.67741398E+01  1.36840929E-01  1.03641660E+01
  26   26   26     Zr   40  --   7.14875761E+01  3.58223980E+01 -1.60433151E+00  9.35943691E+00
  27   27   27     Zr   40  --   6.25785956E+01  3.55245575E+01 -2.60753014E+00  9.08620128E+00
  28   28   28     Zr   40  --   7.90882168E+01  3.58387279E+01 -1.39746288E+00  9.46624751E+00
  29   29   29     Zr   40  --   9.21612914E+01  3.65499780E+01 -2.73922438E+00  9.86117629E+00
  30   30   30     Zr   40  --   1.11184579E+02  3.98247509E+01  1.59116467E+00  1.03393131E+01
  31   31   31     Zr   40  --   7.24490636E+01  3.63254300E+01  2.95097140E-01  9.36121134E+00
  32   32   32     Zr   40  --   6.35614913E+01  3.59501750E+01 -3.92112368E+00  9.08757961E+00
  33   33   33     Zr   40  --   7.56820490E+01  3.56676543E+01 -1.37581464E+00  9.39691169E+00
  34   34   34     Zr   40  --   9.20830785E+01  3.67456715E+01 -1.25873696E+00  9.85325994E+00
  35   35   35     Po   84  --   2.81351580E+02  7.94335711E+01 -2.13748618E+00  1.86436075E+01
  36   36   36     Po   84  --   3.19145424E+02  1.13625579E+02 -1.68808485E+01  1.87156964E+01
  37   37   37     Po   84  --   2.80661735E+02  7.93863998E+01 -3.68756471E+00  1.86253272E+01
  38   38   38     Po   84  --   3.64132200E+02  7.93525460E+01  3.37416290E+00  1.88164079E+01
  39   39   39     Po   84  --   3.00565627E+02  8.09896606E+01 -3.77950942E+00  1.86945973E+01
  40   40   40     Po   84  --   3.17655812E+02  7.93687509E+01  1.31623639E+01  1.87114664E+01
  41   41   41     Po   84  --   2.92710842E+02  8.25038789E+01  2.30202193E+00  1.86586826E+01
  42   42   42     Po   84  --   3.64666351E+02  7.86855068E+01 -1.71961544E+00  1.87985757E+01
  43    --   --    ??   --  --   1.20540238E+00  1.93670323E-04  6.61718451E-02  1.89823104E-04
------------------------------------------------------------------------------------------------
  Sum                            5.59012415E+03  1.27416720E+03 -3.95034006E-12  4.31999985E+02
```

critic2 took 4.9 s, reading the grids included, with 16 threads (AMD EPYC).

Then they were found with those settings in the hybrid HSE06.

```
       N       E                     dE             d eps       ncg     rms          rms(c)
DAV:   1    -0.345246546532E+03   -0.34525E+03   -0.15406E+01  2916   0.128E+01    0.341E+00
DAV:   2    -0.345422106781E+03   -0.17556E+00   -0.10319E+00  3752   0.540E+00    0.285E+00
DAV:   3    -0.345430998128E+03   -0.88913E-02   -0.94477E-02  3568   0.183E+00    0.228E+00
DAV:   4    -0.345445209234E+03   -0.14211E-01   -0.36243E-02  2752   0.740E-01    0.179E+00
DAV:   5    -0.345456511730E+03   -0.11302E-01   -0.12615E-02  2456   0.450E-01    0.141E+00
DAV:   6    -0.345464461625E+03   -0.79499E-02   -0.52449E-03  1824   0.334E-01    0.111E+00
DAV:   7    -0.345470685503E+03   -0.62239E-02   -0.45978E-03  1748   0.292E-01    0.873E-01
DAV:   8    -0.345473743471E+03   -0.30580E-02   -0.21564E-03  1600   0.273E-01    0.683E-01
DAV:   9    -0.345476189861E+03   -0.24464E-02   -0.18444E-03  1476   0.241E-01    0.537E-01
DAV:  10    -0.345477701767E+03   -0.15119E-02   -0.14364E-03  1476   0.250E-01    0.418E-01
DAV:  11    -0.345478603294E+03   -0.90153E-03   -0.11139E-03  1436   0.221E-01    0.323E-01
DAV:  12    -0.345479169113E+03   -0.56582E-03   -0.13318E-03  1404   0.218E-01    0.259E-01
DAV:  13    -0.345479621584E+03   -0.45247E-03   -0.80612E-04  1368   0.185E-01    0.201E-01
DAV:  14    -0.345479905756E+03   -0.28417E-03   -0.74915E-04  1352   0.178E-01
   1 F= -.34547991E+03 E0= -.34547991E+03  d E =-.334959-107
```

```
* Integrated atomic properties
# Integrable properties 1 to 4
# Id   cp   ncp   Name  Z   mult     Volume            Pop             Lap          electrons
  1    1    1      F    9   --   9.30131644E+01  9.74334307E+00  8.78383778E-01  7.75171057E+00
  2    2    2      F    9   --   8.34861687E+01  9.76414955E+00  1.32651969E+00  7.74305358E+00
  3    3    3      F    9   --   1.33550525E+02  9.73265054E+00 -5.69414158E-02  7.78524892E+00
  4    4    4      F    9   --   1.08038831E+02  9.73562661E+00  1.52882902E-01  7.75289881E+00
  5    5    5      F    9   --   9.48187272E+01  9.68446960E+00 -1.16282692E-04  7.76678326E+00
  6    6    6      F    9   --   1.15001008E+02  1.03895938E+01  8.76289503E-01  7.74784378E+00
  7    7    7      F    9   --   8.89627549E+01  9.80558563E+00  9.11783022E-01  7.74833402E+00
  8    8    8      F    9   --   8.33596865E+01  9.96941239E+00  1.27824025E+00  7.80434574E+00
  9    9    9      F    9   --   1.00702190E+02  9.90531667E+00  9.91684045E-01  7.77369092E+00
  10   10   10     F    9   --   8.43741527E+01  9.66067921E+00 -2.02877596E-02  7.76504767E+00
  11   11   11     F    9   --   8.59903626E+01  1.01651463E+01  5.02992960E+00  7.76065350E+00
  12   12   12     F    9   --   9.75009978E+01  9.64631325E+00 -6.10427420E-01  7.74706045E+00
  13   13   13     F    9   --   1.02397041E+02  9.80605054E+00  1.43604329E+00  7.75623031E+00
  14   14   14     F    9   --   7.08542553E+01  9.81545006E+00  3.60257687E-02  7.79064026E+00
  15   15   15     F    9   --   1.22441090E+02  9.69454294E+00  1.22212657E+00  7.78508043E+00
  16   16   16     F    9   --   9.13352525E+01  9.88596007E+00  3.28836071E+00  7.75003479E+00
  17   17   17     F    9   --   9.28553568E+01  9.74733051E+00  8.13036867E-01  7.76451108E+00
  18   18   18     F    9   --   7.16750229E+01  9.69773972E+00  6.53914249E-01  7.81102763E+00
  19   19   19     F    9   --   9.74274310E+01  9.98551510E+00  1.03102643E+00  7.75517957E+00
  20   20   20     F    9   --   8.81381135E+01  9.85733011E+00  2.59560196E+00  7.79392351E+00
  21   21   21     F    9   --   9.38946906E+01  9.98080312E+00  3.18872690E-01  7.77801354E+00
  22   22   22     F    9   --   8.63729146E+01  9.73907631E+00  2.81146443E+00  7.76087563E+00
  23   23   23     F    9   --   7.08810608E+01  9.79904146E+00 -3.60229193E-02  7.81218891E+00
  24   24   24     F    9   --   8.30431759E+01  9.91969677E+00 -2.45891352E+00  7.78898757E+00
  25   25   25     Zr   40  --   1.11062616E+02  3.67409342E+01 -2.16793478E-01  1.03309742E+01
  26   26   26     Zr   40  --   7.08587719E+01  3.57693214E+01 -1.46031100E+00  9.30647995E+00
  27   27   27     Zr   40  --   6.19869931E+01  3.54719754E+01 -2.44798812E+00  9.03394708E+00
  28   28   28     Zr   40  --   7.82978133E+01  3.57873386E+01 -1.40778071E+00  9.41520393E+00
  29   29   29     Zr   40  --   9.17273805E+01  3.65053017E+01 -2.78333618E+00  9.81663787E+00
  30   30   30     Zr   40  --   1.10936109E+02  3.97925426E+01 -3.56174234E-03  1.03067453E+01
  31   31   31     Zr   40  --   7.18400133E+01  3.62725303E+01  1.75112228E-01  9.30823988E+00
  32   32   32     Zr   40  --   6.29430101E+01  3.58963924E+01 -3.99066428E+00  9.03401377E+00
  33   33   33     Zr   40  --   7.49552295E+01  3.56130879E+01 -1.31734725E+00  9.34282462E+00
  34   34   34     Zr   40  --   9.16054078E+01  3.67013314E+01 -1.90853389E+00  9.80889430E+00
  35   35   35     Po   84  --   2.81763142E+02  7.94561485E+01 -2.24208665E+00  1.86658070E+01
  36   36   36     Po   84  --   3.19080941E+02  1.13639516E+02 -1.27897042E+01  1.87293812E+01
  37   37   37     Po   84  --   2.81066427E+02  7.94069011E+01 -3.23863875E+00  1.86450677E+01
  38   38   38     Po   84  --   3.64142773E+02  7.93655750E+01  3.32764805E+00  1.88300998E+01
  39   39   39     Po   84  --   3.00976394E+02  8.10119856E+01 -3.45060026E+00  1.87166442E+01
  40   40   40     Po   84  --   3.17559512E+02  7.93830781E+01  1.28252638E+01  1.87251382E+01
  41   41   41     Po   84  --   2.93114137E+02  8.25238158E+01  3.52198225E-01  1.86778735E+01
  42   42   42     Po   84  --   3.64815458E+02  7.86987947E+01 -1.87243513E+00  1.88124510E+01
  43    --   --    ??   --  --   1.27804553E+00  1.89052965E-04 -1.99170938E-02  1.96809999E-04
------------------------------------------------------------------------------------------------
  Sum                            5.59012415E+03  1.27416758E+03 -5.30157515E-12  4.31999985E+02
```

The error bar is the root of the sum of the squares of the two changes in each element's mean. It covers the settings and the choice between these two functionals, and not the choice of how to divide space.

| Element | First run (e) | Lighter settings (e) | HSE06 (e) | ± |
| --- | --- | --- | --- | --- |
| Zr | +2.385 | +2.382 | +2.430 | 0.047 |
| Po | -0.714 | -0.708 | -0.725 | 0.018 |
| F | -0.756 | -0.757 | -0.771 | 0.014 |

Hirshfeld's rule divides space otherwise. It shares the density at each point among the atoms in proportion to their free, neutral densities, and usually gives smaller charges. Here it was applied to the smooth valence density of the first run.

```
* Integrated atomic properties
# Integrable properties 1 to 4
# Id   cp   ncp   Name  Z   mult     Volume            Pop             Lap          electrons
  1    1    1      F    9   --   6.24841484E+01  9.21374417E+00 -2.32629265E+00  7.20234346E+00
  2    2    2      F    9   --   5.70168535E+01  9.13582425E+00 -2.37517983E+00  7.18937757E+00
  3    3    3      F    9   --   7.69717556E+01  9.18187914E+00 -2.34734069E+00  7.20419109E+00
  4    4    4      F    9   --   6.51356112E+01  9.33357632E+00 -2.33752726E+00  7.20354739E+00
  5    5    5      F    9   --   6.17021197E+01  9.15242880E+00 -2.41690876E+00  7.19852745E+00
  6    6    6      F    9   --   7.18449462E+01  9.15344540E+00 -2.26086969E+00  7.20705099E+00
  7    7    7      F    9   --   6.06345412E+01  9.16024059E+00 -2.34471663E+00  7.19926590E+00
  8    8    8      F    9   --   5.64358381E+01  9.13933223E+00 -2.57047886E+00  7.19675197E+00
  9    9    9      F    9   --   6.12633727E+01  9.18018525E+00 -2.46174816E+00  7.18935309E+00
  10   10   10     F    9   --   5.74714715E+01  9.16883350E+00 -2.39465196E+00  7.20897951E+00
  11   11   11     F    9   --   5.82464674E+01  9.21255187E+00 -2.43027743E+00  7.19095809E+00
  12   12   12     F    9   --   6.59197116E+01  9.17666441E+00 -2.25702344E+00  7.20991470E+00
  13   13   13     F    9   --   6.72503854E+01  9.25804385E+00 -2.22117033E+00  7.22009094E+00
  14   14   14     F    9   --   5.00435691E+01  9.20798867E+00 -2.61605824E+00  7.18444172E+00
  15   15   15     F    9   --   7.39858014E+01  9.17047102E+00 -2.39020515E+00  7.19816980E+00
  16   16   16     F    9   --   6.02500665E+01  9.15412816E+00 -2.40801527E+00  7.18557295E+00
  17   17   17     F    9   --   6.18442311E+01  9.12858024E+00 -2.42902780E+00  7.19351815E+00
  18   18   18     F    9   --   4.98938857E+01  9.16196892E+00 -2.67995126E+00  7.18414158E+00
  19   19   19     F    9   --   6.51925334E+01  9.19609867E+00 -2.29010010E+00  7.21091999E+00
  20   20   20     F    9   --   5.89212632E+01  9.22888049E+00 -2.52936265E+00  7.19459188E+00
  21   21   21     F    9   --   5.90932415E+01  9.15580551E+00 -2.46121341E+00  7.19314400E+00
  22   22   22     F    9   --   5.80985267E+01  9.19793751E+00 -2.44973391E+00  7.18743396E+00
  23   23   23     F    9   --   4.90456832E+01  9.13157184E+00 -2.74627997E+00  7.17415554E+00
  24   24   24     F    9   --   5.63481768E+01  9.15448412E+00 -2.45087547E+00  7.20703163E+00
  25   25   25     Zr   40  --   2.02627644E+02  3.85248293E+01  2.31254675E+00  1.18012240E+01
  26   26   26     Zr   40  --   1.74502347E+02  3.78286335E+01  7.87331680E+00  1.13585558E+01
  27   27   27     Zr   40  --   1.79839930E+02  4.69187210E+01  9.22653366E+00  1.12315598E+01
  28   28   28     Zr   40  --   2.32768055E+02  3.79480617E+01  6.68781359E+00  1.13589902E+01
  29   29   29     Zr   40  --   1.77422062E+02  8.99806301E+01  5.01267552E+00  1.15872783E+01
  30   30   30     Zr   40  --   2.04843435E+02  3.83824736E+01  2.36546478E+00  1.17888642E+01
  31   31   31     Zr   40  --   1.76177022E+02  3.79522384E+01  7.82171764E+00  1.13529113E+01
  32   32   32     Zr   40  --   1.82747817E+02  3.80964523E+01  9.15148525E+00  1.12267159E+01
  33   33   33     Zr   40  --   2.14237511E+02  3.89771381E+01  7.11019155E+00  1.13487434E+01
  34   34   34     Zr   40  --   1.81704238E+02  3.81090156E+01  4.92890788E+00  1.15792123E+01
  35   35   35     Po   84  --   2.49407836E+02  7.83076885E+01 -3.57970403E-01  1.80864538E+01
  36   36   36     Po   84  --   2.80528532E+02  8.25332483E+01 -6.29852075E-01  1.80804199E+01
  37   37   37     Po   84  --   2.51214785E+02  7.97437463E+01 -5.27333127E-01  1.80630686E+01
  38   38   38     Po   84  --   3.08048369E+02  7.98344464E+01 -6.36164177E-01  1.80713908E+01
  39   39   39     Po   84  --   2.61292792E+02  8.06296370E+01 -3.66248137E-01  1.81110333E+01
  40   40   40     Po   84  --   2.80089352E+02  7.83310772E+01 -6.22168855E-01  1.80788660E+01
  41   41   41     Po   84  --   2.59738065E+02  7.80105880E+01 -5.43045511E-01  1.80731521E+01
  42   42   42     Po   84  --   3.07840155E+02  8.28331881E+01 -6.12862206E-01  1.80680892E+01
------------------------------------------------------------------------------------------------
  Sum                            5.59012415E+03  1.30329648E+03  6.43287756E-10  4.32000002E+02
```

critic2 took 14.5 s, reading the grids included, with 16 threads (AMD EPYC).

| Element | Valence | Mean N | Hirshfeld charge (e) | Bader charge (e) |
| --- | --- | --- | --- | --- |
| Zr | 12 | 11.463 | +0.537 | +2.385 |
| Po | 18 | 18.079 | -0.079 | -0.714 |
| F | 7 | 7.197 | -0.197 | -0.756 |

The nominal charges are oxidation states that were assumed with the composition, and not calculated, so they need not be this structure's. Against them the mean Bader charges are Zr +2.39 for +4 (60%), Po -0.71 for -2 (36%) and F -0.76 for -1 (76%).

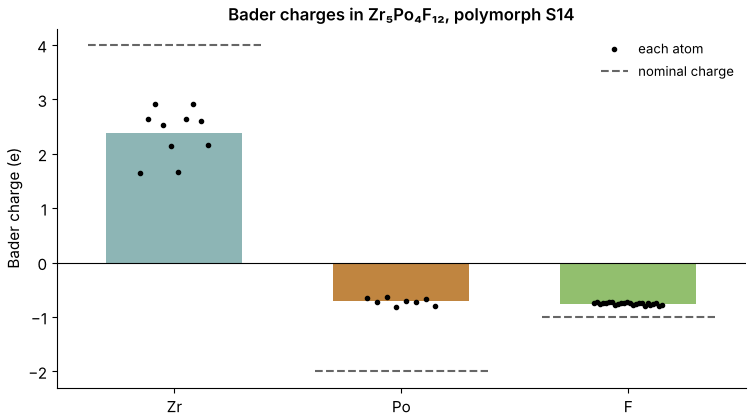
The Bader charge of each atom (dots) and each element's mean (bars), with the assumed nominal charges (dashed).

Neighbours are pairs with no third atom in the sphere that they span, and within 1.2 times either atom's nearest distance, with each distance scaled by the two covalent radii. A contact with under a fifth of the density of the densest one between the same elements is left out, as is one whose line dips twice. Along each pair's straight line the density of all electrons was interpolated, and its least value found. That lies close to the bond critical point of an unbent bond. It is low where closed shells touch, and higher where electrons are shared. Its place divides the distance into two radii.

| Pair | Distance (Å) | In the cell | Least density (e/Å³) | First radius (Å) | Second radius (Å) |
| --- | --- | --- | --- | --- | --- |
| Zr4–F3 | 1.991 | 1 | 0.760 | 1.06 | 0.94 |
| Zr9–F15 | 2.001 | 1 | 0.741 | 1.06 | 0.94 |
| Zr8–F13 | 2.019 | 1 | 0.718 | 1.07 | 0.95 |
| Zr4–F5 | 2.031 | 1 | 0.662 | 1.08 | 0.95 |
| Zr3–F1 | 2.033 | 1 | 0.685 | 1.08 | 0.96 |
| Zr9–F17 | 2.040 | 1 | 0.658 | 1.08 | 0.96 |
| Zr3–F2 | 2.066 | 1 | 0.608 | 1.09 | 0.97 |
| Zr3–F12 | 2.070 | 1 | 0.625 | 1.08 | 0.99 |
| Zr8–F16 | 2.071 | 1 | 0.598 | 1.10 | 0.97 |
| Zr9–F9 | 2.071 | 1 | 0.606 | 1.10 | 0.97 |
| Zr10–F8 | 2.075 | 1 | 0.593 | 1.10 | 0.98 |
| Zr9–F21 | 2.077 | 1 | 0.596 | 1.10 | 0.98 |
| Zr7–F22 | 2.079 | 1 | 0.586 | 1.10 | 0.98 |
| Zr10–F20 | 2.083 | 1 | 0.585 | 1.10 | 0.98 |
| Zr8–F7 | 2.085 | 1 | 0.588 | 1.08 | 1.00 |
| Zr2–F22 | 2.087 | 1 | 0.569 | 1.11 | 0.98 |
| Zr3–F10 | 2.089 | 1 | 0.568 | 1.11 | 0.98 |
| Zr7–F11 | 2.094 | 1 | 0.566 | 1.09 | 1.01 |
| Zr3–F16 | 2.101 | 1 | 0.551 | 1.09 | 1.01 |
| Zr2–F11 | 2.102 | 1 | 0.549 | 1.09 | 1.01 |
| Zr8–F2 | 2.102 | 1 | 0.555 | 1.09 | 1.01 |
| Zr3–F4 | 2.106 | 1 | 0.547 | 1.12 | 0.99 |
| Zr4–F4 | 2.106 | 1 | 0.548 | 1.12 | 0.99 |
| Zr5–F8 | 2.113 | 1 | 0.538 | 1.12 | 0.99 |
| Zr9–F6 | 2.114 | 1 | 0.549 | 1.10 | 1.01 |
| Zr8–F6 | 2.119 | 1 | 0.539 | 1.10 | 1.02 |
| Zr4–F21 | 2.120 | 1 | 0.531 | 1.12 | 1.00 |
| Zr4–F9 | 2.121 | 1 | 0.530 | 1.12 | 1.00 |
| Zr2–F19 | 2.123 | 1 | 0.536 | 1.10 | 1.02 |
| Zr7–F17 | 2.123 | 1 | 0.530 | 1.13 | 1.00 |
| Zr2–F10 | 2.124 | 1 | 0.519 | 1.13 | 1.00 |
| Zr7–F7 | 2.124 | 1 | 0.523 | 1.10 | 1.02 |
| Zr5–F20 | 2.126 | 1 | 0.522 | 1.13 | 1.00 |
| Zr7–F14 | 2.130 | 1 | 0.528 | 1.11 | 1.02 |
| Zr3–F14 | 2.159 | 1 | 0.488 | 1.12 | 1.04 |
| Zr2–F5 | 2.164 | 1 | 0.471 | 1.15 | 1.02 |
| Zr8–F24 | 2.164 | 1 | 0.479 | 1.13 | 1.04 |
| Zr8–F19 | 2.172 | 1 | 0.476 | 1.13 | 1.04 |
| Zr2–F23 | 2.211 | 1 | 0.417 | 1.15 | 1.06 |
| Zr5–F1 | 2.217 | 1 | 0.416 | 1.15 | 1.06 |
| Zr7–F12 | 2.217 | 1 | 0.420 | 1.15 | 1.06 |
| Zr2–F18 | 2.230 | 1 | 0.397 | 1.16 | 1.07 |
| Zr3–F18 | 2.261 | 1 | 0.370 | 1.18 | 1.09 |
| Zr8–F23 | 2.271 | 1 | 0.358 | 1.18 | 1.09 |
| Zr10–F23 | 2.271 | 1 | 0.349 | 1.18 | 1.09 |
| Zr6–F15 | 2.299 | 1 | 0.331 | 1.20 | 1.10 |
| Zr7–F24 | 2.368 | 1 | 0.275 | 1.23 | 1.14 |
| Zr1–F3 | 2.388 | 1 | 0.263 | 1.24 | 1.15 |
| Zr5–F18 | 2.408 | 1 | 0.249 | 1.25 | 1.16 |
| Zr10–F13 | 2.455 | 1 | 0.229 | 1.28 | 1.18 |
| Zr9–F24 | 2.563 | 1 | 0.169 | 1.31 | 1.26 |
| Zr2–Po1 | 2.948 | 1 | 0.373 | 1.36 | 1.59 |
| Zr1–Po3 | 2.969 | 1 | 0.343 | 1.37 | 1.60 |
| Zr6–Po3 | 2.970 | 1 | 0.344 | 1.37 | 1.60 |
| Zr7–Po5 | 2.977 | 1 | 0.354 | 1.37 | 1.61 |
| Zr1–Po7 | 3.024 | 1 | 0.315 | 1.39 | 1.63 |
| Zr1–Po2 | 3.026 | 1 | 0.304 | 1.39 | 1.63 |
| Zr6–Po7 | 3.029 | 1 | 0.310 | 1.39 | 1.64 |
| Zr6–Po2 | 3.030 | 1 | 0.300 | 1.39 | 1.64 |
| Zr6–Po6 | 3.036 | 1 | 0.298 | 1.40 | 1.64 |
| Zr10–Po7 | 3.036 | 1 | 0.308 | 1.40 | 1.64 |
| Zr1–Po6 | 3.053 | 1 | 0.291 | 1.40 | 1.65 |
| Zr5–Po6 | 3.075 | 1 | 0.285 | 1.38 | 1.69 |
| Zr4–Po8 | 3.082 | 1 | 0.281 | 1.39 | 1.70 |
| Zr5–Po3 | 3.092 | 1 | 0.282 | 1.42 | 1.67 |
| Zr10–Po2 | 3.095 | 1 | 0.276 | 1.39 | 1.70 |
| Zr4–Po4 | 3.098 | 1 | 0.270 | 1.39 | 1.70 |
| Zr1–Po4 | 3.123 | 1 | 0.239 | 1.41 | 1.72 |
| Zr10–Po1 | 3.134 | 1 | 0.259 | 1.41 | 1.72 |
| Zr5–Po1 | 3.143 | 1 | 0.255 | 1.41 | 1.73 |
| Zr1–Po8 | 3.149 | 1 | 0.233 | 1.42 | 1.73 |
| Zr9–Po4 | 3.157 | 1 | 0.245 | 1.42 | 1.74 |
| Zr6–Po4 | 3.171 | 1 | 0.217 | 1.43 | 1.74 |
| Zr6–Po8 | 3.193 | 1 | 0.210 | 1.44 | 1.76 |
| Zr5–Po5 | 3.197 | 1 | 0.237 | 1.44 | 1.76 |
| Zr10–Po5 | 3.214 | 1 | 0.227 | 1.45 | 1.77 |
| Zr9–Po8 | 3.259 | 1 | 0.204 | 1.47 | 1.79 |
| Zr1–Zr6 | 3.942 | 1 | 0.093 | 1.97 | 1.97 |

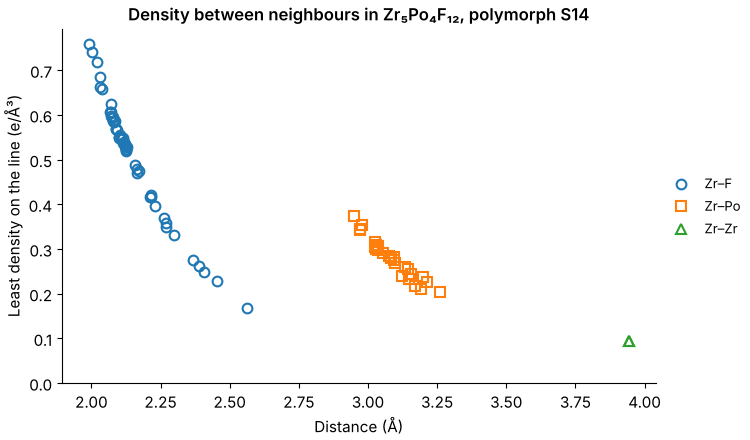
The least electron density on the straight line between each pair of neighbours, against their distance.

This is the density in e/Å³ along the densest contact of each pair of elements, against the share of the way from the first atom to the second.

| Share | Zr–F, 1.99 Å | Zr–Po, 2.95 Å | Zr–Zr, 3.94 Å |
| --- | --- | --- | --- |
| 0.15 | 43.9 | 7.76 | 3.81 |
| 0.20 | 11.3 | 4 | 1.49 |
| 0.25 | 5.75 | 2.13 | 0.498 |
| 0.30 | 3.86 | 1.08 | 0.198 |
| 0.35 | 2.51 | 0.603 | 0.118 |
| 0.40 | 1.58 | 0.425 | 0.0981 |
| 0.45 | 1.04 | 0.375 | 0.094 |
| 0.50 | 0.791 | 0.386 | 0.0932 |
| 0.55 | 0.781 | 0.442 | 0.0941 |
| 0.60 | 0.984 | 0.554 | 0.0985 |
| 0.65 | 1.45 | 0.773 | 0.119 |
| 0.70 | 2.3 | 1.29 | 0.2 |
| 0.75 | 3.75 | 2.85 | 0.502 |
| 0.80 | 6.14 | 7.82 | 1.5 |
| 0.85 | 9.56 | 21.1 | 3.82 |

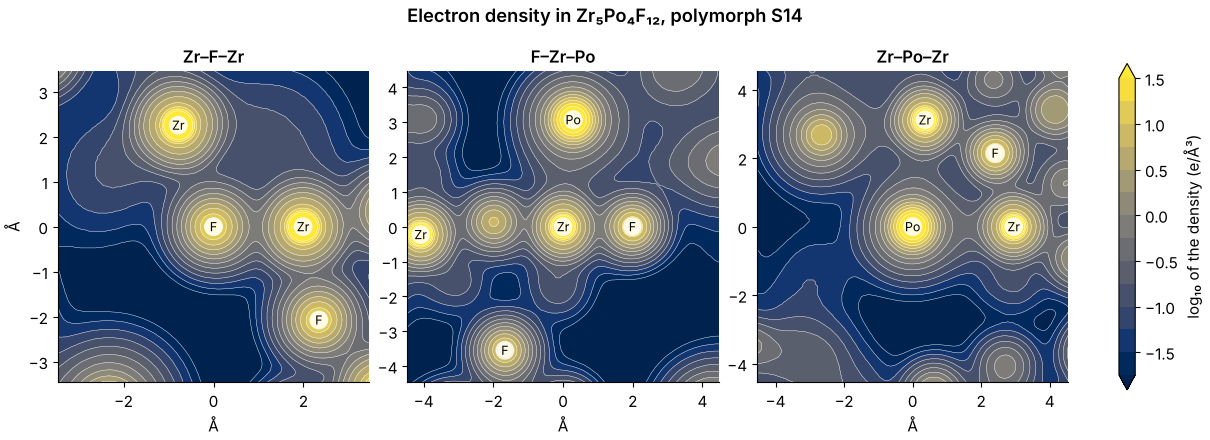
The density of all electrons in planes through Zr–F–Zr, F–Zr–Po and Zr–Po–Zr, with contours a quarter of a decade apart. Atoms within 0.35 Å of a plane are labelled.

The electron localisation function, ELF, is near 1 where electrons pair, 0.5 in a uniform gas, and near 0 between closed shells. It was found from the smooth valence orbitals on a grid of 48×48×90 points, so it is only qualitative near a nucleus, and means nothing inside the cores. These are its values along the same lines.

| Share | Zr–F | Zr–Po | Zr–Zr |
| --- | --- | --- | --- |
| 0.25 | 0.86 | 0.81 | 0.26 |
| 0.30 | 0.87 | 0.63 | 0.06 |
| 0.35 | 0.82 | 0.42 | 0.04 |
| 0.40 | 0.63 | 0.40 | 0.09 |
| 0.45 | 0.35 | 0.54 | 0.14 |
| 0.50 | 0.20 | 0.69 | 0.19 |
| 0.55 | 0.24 | 0.70 | 0.14 |
| 0.60 | 0.45 | 0.60 | 0.10 |
| 0.65 | 0.69 | 0.55 | 0.05 |
| 0.70 | 0.80 | 0.52 | 0.06 |
| 0.75 | 0.82 | 0.36 | 0.27 |

| Pair | Mean ELF where the density is least |
| --- | --- |
| Zr–F | 0.14 |
| Zr–Po | 0.47 |
| Zr–Zr | 0.19 |

Its maxima above 0.6 that lie over 0.45 Å from every nucleus mark bonding pairs, lone pairs, or the closed outer shell of an anion or a cation. One this close to a heavy atom can lie inside its core. In a void with almost no density the function is unreliable. Those over 0.5 Å beyond the nearest atom's covalent radius aren't listed. This is the highest beside each site.

| Nearest site | ELF | Fractional position | Distance (Å) | Next nearest | Its distance (Å) |
| --- | --- | --- | --- | --- | --- |
| Po8 | 0.91 | 0.292 0.375 0.622 | 1.73 | F15 | 3.15 |
| Zr7 | 0.90 | 0.083 0.479 0.278 | 0.56 | F24 | 1.83 |
| Zr9 | 0.89 | 0.167 0.750 0.456 | 0.61 | F17 | 1.63 |
| Zr10 | 0.89 | 0.167 0.062 0.067 | 0.63 | F23 | 1.76 |
| Zr1 | 0.89 | 0.729 0.875 0.733 | 0.59 | F3 | 1.95 |
| Zr2 | 0.89 | 0.521 0.333 0.233 | 0.60 | F18 | 1.74 |
| Zr8 | 0.89 | 0.250 0.021 0.322 | 0.57 | F6 | 1.59 |
| Zr5 | 0.89 | 0.646 0.062 0.067 | 0.66 | F1 | 1.73 |
| Zr3 | 0.89 | 0.667 0.021 0.244 | 0.60 | F18 | 1.69 |
| Zr6 | 0.89 | 0.229 0.896 0.733 | 0.65 | F15 | 1.86 |
| Zr4 | 0.89 | 0.667 0.854 0.511 | 0.59 | F3 | 1.74 |
| Po4 | 0.86 | 0.792 0.396 0.644 | 1.76 | F3 | 3.18 |
| F17 | 0.86 | 0.083 0.479 0.444 | 0.53 | Zr9 | 2.32 |
| F9 | 0.86 | 0.958 0.896 0.444 | 0.51 | F4 | 2.21 |
| F21 | 0.86 | 0.438 0.833 0.422 | 0.52 | F4 | 2.15 |
| F8 | 0.86 | 0.854 0.917 0.011 | 0.54 | Zr10 | 2.29 |
| F12 | 0.86 | 0.875 0.250 0.378 | 0.54 | F17 | 2.31 |
| F13 | 0.86 | 0.062 0.812 0.133 | 0.53 | Zr8 | 2.31 |
| F14 | 0.86 | 0.896 0.125 0.156 | 0.53 | F8 | 2.06 |
| F19 | 0.86 | 0.458 0.250 0.367 | 0.52 | F7 | 2.33 |
| F16 | 0.86 | 0.396 0.833 0.244 | 0.53 | Zr8 | 2.24 |
| F7 | 0.86 | 0.208 0.271 0.367 | 0.54 | F19 | 2.30 |
| F6 | 0.86 | 0.250 0.083 0.456 | 0.57 | Zr9 | 2.39 |
| F1 | 0.86 | 0.646 0.812 0.100 | 0.54 | Zr3 | 2.32 |
| F2 | 0.85 | 0.917 0.854 0.311 | 0.59 | F9 | 2.23 |
| F11 | 0.85 | 0.333 0.562 0.267 | 0.53 | F10 | 2.27 |
| F3 | 0.85 | 0.812 0.062 0.633 | 0.56 | Zr4 | 2.41 |
| F22 | 0.85 | 0.833 0.562 0.256 | 0.57 | Zr2 | 2.23 |
| F20 | 0.85 | 0.375 0.917 0.044 | 0.52 | Zr5 | 2.24 |
| F15 | 0.85 | 0.333 0.042 0.622 | 0.55 | Zr9 | 2.29 |
| F4 | 0.85 | 0.667 0.000 0.411 | 0.55 | F21 | 2.20 |
| F18 | 0.85 | 0.542 0.146 0.178 | 0.56 | F23 | 2.13 |
| F5 | 0.85 | 0.667 0.521 0.400 | 0.54 | Zr2 | 2.19 |
| F24 | 0.85 | 0.208 0.729 0.333 | 0.55 | F21 | 2.21 |
| F23 | 0.85 | 0.250 0.229 0.189 | 0.52 | F11 | 2.15 |
| F10 | 0.85 | 0.562 0.688 0.222 | 0.53 | Zr3 | 2.16 |
| Po5 | 0.74 | 0.833 0.271 0.044 | 1.50 | Zr5 | 1.72 |
| Po6 | 0.73 | 0.646 0.312 0.778 | 1.45 | F15 | 3.45 |
| Po2 | 0.73 | 0.167 0.312 0.778 | 1.46 | Po3 | 3.33 |
| Po3 | 0.73 | 0.562 0.875 0.944 | 1.43 | Zr5 | 1.66 |
| Po1 | 0.73 | 0.333 0.271 0.033 | 1.42 | Zr10 | 1.73 |
| Po7 | 0.72 | 0.083 0.854 0.967 | 1.45 | Zr10 | 1.66 |

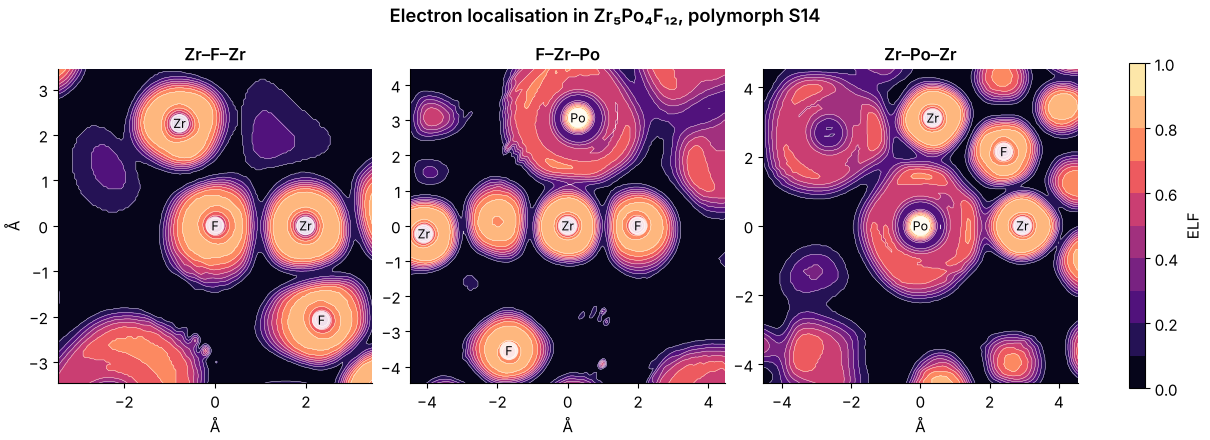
The electron localisation function of the valence electrons in planes through Zr–F–Zr, F–Zr–Po and Zr–Po–Zr. Atoms within 0.35 Å of a plane are labelled, and values inside their cores mean nothing. Any specks or ragged edges where the density is low are numerical noise.

VASP averages an electron's electrostatic energy in the smooth density over a small sphere round each nucleus. Between atoms of one element, a lower energy tends to bind the core electrons more tightly. It isn't a core level, which also feels exchange and correlation, and the true shape of the atom's own shells inside its sphere. So calculated core levels can split by more or less. These are VASP's values in eV, with the atoms in order of atomic number.

```
 average (electrostatic) potential at core
       1-120.2898       2-120.7688       3-120.5598       4-120.5983       5-120.7630
       6-120.5470       7-120.5353       8-120.4368       9-120.9740      10-120.3433
      11-120.7783      12-120.2914      13-119.9687      14-120.7552      15-120.6939
      16-120.9666      17-121.0043      18-120.7507      19-120.3246      20-120.4357
      21-120.9101      22-120.9263      23-121.1356      24-120.3622      25-111.0361
      26-112.9194      27-113.3537      28-112.8211      29-112.0244      30-111.1420
      31-113.0415      32-113.4966      33-113.0489      34-111.9861      35 -63.6610
      36 -63.8013      37 -63.7987      38 -64.1377      39 -63.5532      40 -63.8111
      41 -63.7448      42 -64.0997
```

| Site | Energy at the core (eV) | Below the element's mean (eV) | Madelung potential of the Bader charges (V) | Of the nominal charges (V) |
| --- | --- | --- | --- | --- |
| Zr1 | -111.036 | -1.45 | -10.74 | -28.34 |
| Zr2 | -112.919 | +0.43 | -23.03 | -30.77 |
| Zr3 | -113.354 | +0.87 | -26.43 | -32.00 |
| Zr4 | -112.821 | +0.33 | -21.53 | -29.14 |
| Zr5 | -112.024 | -0.46 | -16.64 | -31.09 |
| Zr6 | -111.142 | -1.34 | -10.87 | -28.35 |
| Zr7 | -113.041 | +0.55 | -22.79 | -30.14 |
| Zr8 | -113.497 | +1.01 | -26.23 | -31.54 |
| Zr9 | -113.049 | +0.56 | -22.12 | -29.16 |
| Zr10 | -111.986 | -0.50 | -16.79 | -31.17 |
| Po1 | -63.661 | -0.16 | +4.66 | +9.98 |
| Po2 | -63.801 | -0.02 | +5.56 | +11.55 |
| Po3 | -63.799 | -0.03 | +4.57 | +10.41 |
| Po4 | -64.138 | +0.31 | +6.81 | +16.33 |
| Po5 | -63.553 | -0.27 | +4.89 | +10.77 |
| Po6 | -63.811 | -0.01 | +5.51 | +11.46 |
| Po7 | -63.745 | -0.08 | +4.71 | +10.39 |
| Po8 | -64.100 | +0.27 | +6.43 | +15.71 |
| F1 | -120.290 | -0.34 | +8.84 | +13.92 |
| F2 | -120.769 | +0.14 | +10.07 | +18.07 |
| F3 | -120.560 | -0.07 | +10.55 | +17.86 |
| F4 | -120.598 | -0.03 | +9.24 | +17.95 |
| F5 | -120.763 | +0.13 | +9.99 | +19.00 |
| F6 | -120.547 | -0.08 | +9.11 | +17.25 |
| F7 | -120.535 | -0.09 | +9.94 | +18.60 |
| F8 | -120.437 | -0.19 | +11.13 | +16.71 |
| F9 | -120.974 | +0.34 | +10.72 | +19.96 |
| F10 | -120.343 | -0.29 | +9.62 | +16.11 |
| F11 | -120.778 | +0.15 | +10.45 | +18.78 |
| F12 | -120.291 | -0.34 | +9.39 | +17.82 |
| F13 | -119.969 | -0.66 | +8.60 | +13.89 |
| F14 | -120.755 | +0.13 | +12.18 | +20.63 |
| F15 | -120.694 | +0.06 | +10.86 | +18.36 |
| F16 | -120.967 | +0.34 | +10.38 | +17.99 |
| F17 | -121.004 | +0.37 | +10.18 | +18.54 |
| F18 | -120.751 | +0.12 | +12.43 | +21.07 |
| F19 | -120.325 | -0.31 | +9.57 | +18.10 |
| F20 | -120.436 | -0.19 | +10.93 | +16.94 |
| F21 | -120.910 | +0.28 | +10.74 | +20.04 |
| F22 | -120.926 | +0.30 | +10.77 | +19.06 |
| F23 | -121.136 | +0.51 | +13.00 | +21.79 |
| F24 | -120.362 | -0.27 | +9.93 | +17.82 |

The Madelung potentials are Ewald sums over point charges at the other nuclei. A higher one binds electrons more tightly, but it leaves out the atom's own charge and the shapes of its neighbours, so it need not follow small shifts. Their energy, E = ½ Σ qV, is -8.50 eV per atom with the Bader charges and -21.86 with the nominal ones.

## Thermal expansion and heat capacity of polymorph S14

The potential here is PET-MAD (pet-mad-s v1.6.0), an open one that learned r²SCAN and covers these elements. It has no spin–orbit coupling, and no bar covers that. Po is given a mass of 208.98, and the heat and damage of radioactive decay are left out.

A harmonic crystal doesn't expand. A real one does because its frequencies change with strain, so that straining it can lower the phonons' free energy at the cost of some elastic energy. Two routes are taken. The first expands to first order about the static structure, which gives every direction. The second finds the least of the free energy over several volumes, which also gives the bulk modulus against temperature, but it keeps the static shape of the cell at each volume. Neither includes the change of frequency that the phonons' own amplitudes bring.

### Polymorph S14

The structure (P1, 42 atoms) was taken from DFT and relaxed again in PET-MAD, since phonons need a structure at rest in the forces that are used. Its volume went from 19.723 to 20.014 Å³ per atom, a change of 1.5%, and the furthest that an atom moved within the cell was 0.733 Å. The conventional cell is then a = 7.898, b = 8.002 and c = 14.514 Å, with α = 101.4°, β = 96.7° and γ = 107.8°.

The force constants come from moving each of the 42 atoms of the primitive cell by ±0.02 Å along three axes, in a supercell of 294 atoms whose shortest repeat is 18.6 Å. On a mesh of 10×10×4 wave vectors, which avoids Γ, the frequencies reach 17.69 THz and average 7.10 THz. As interpolated, the lowest is imaginary, at 0.57i THz, and the 0.26% of the modes that are imaginary or under 0.1 THz are left out of every sum.

The softest interpolated modes were calculated again in supercells that hold their wave vectors, which are given in the conventional cell's reciprocal axes.

| q | Atoms in the supercell | Lowest mode as interpolated (THz) | Calculated directly (THz) |
| --- | --- | --- | --- |
| (1/2, 1/2, 0) | 84 | 0.59i | 0.60i |

The mesh's modes are spread as follows, per atom of the crystal. Each mode is divided among the elements by their shares of its kinetic energy.

| Frequency (THz) | All | F | Zr | Po |
| --- | --- | --- | --- | --- |
| 0.00 to 0.59 | 0.0245 | 0.0027 | 0.0067 | 0.0152 |
| 0.59 to 1.18 | 0.0717 | 0.0099 | 0.0181 | 0.0436 |
| 1.18 to 1.77 | 0.1370 | 0.0203 | 0.0266 | 0.0901 |
| 1.77 to 2.36 | 0.2219 | 0.0289 | 0.0273 | 0.1657 |
| 2.36 to 2.95 | 0.2002 | 0.0379 | 0.0320 | 0.1303 |
| 2.95 to 3.54 | 0.1506 | 0.0466 | 0.0481 | 0.0559 |
| 3.54 to 4.13 | 0.1385 | 0.0610 | 0.0589 | 0.0186 |
| 4.13 to 4.72 | 0.1710 | 0.0757 | 0.0787 | 0.0165 |
| 4.72 to 5.31 | 0.1706 | 0.0809 | 0.0764 | 0.0133 |
| 5.31 to 5.90 | 0.1614 | 0.0910 | 0.0611 | 0.0093 |
| 5.90 to 6.49 | 0.1358 | 0.0857 | 0.0462 | 0.0040 |
| 6.49 to 7.08 | 0.1131 | 0.0798 | 0.0321 | 0.0012 |
| 7.08 to 7.67 | 0.1102 | 0.0781 | 0.0312 | 0.0009 |
| 7.67 to 8.26 | 0.1054 | 0.0811 | 0.0235 | 0.0007 |
| 8.26 to 8.85 | 0.0655 | 0.0539 | 0.0114 | 0.0002 |
| 8.85 to 9.44 | 0.0921 | 0.0754 | 0.0165 | 0.0002 |
| 9.44 to 10.02 | 0.0880 | 0.0696 | 0.0183 | 0.0002 |
| 10.02 to 10.61 | 0.0713 | 0.0549 | 0.0164 | 0.0001 |
| 10.61 to 11.20 | 0.0729 | 0.0602 | 0.0126 | 0.0001 |
| 11.20 to 11.79 | 0.1151 | 0.1030 | 0.0121 | 0.0001 |
| 11.79 to 12.38 | 0.0749 | 0.0662 | 0.0087 | 0.0000 |
| 12.38 to 12.97 | 0.0980 | 0.0882 | 0.0097 | 0.0001 |
| 12.97 to 13.56 | 0.0742 | 0.0682 | 0.0060 | 0.0000 |
| 13.56 to 14.15 | 0.0861 | 0.0772 | 0.0088 | 0.0000 |
| 14.15 to 14.74 | 0.0661 | 0.0590 | 0.0070 | 0.0000 |
| 14.74 to 15.33 | 0.0330 | 0.0285 | 0.0044 | 0.0000 |
| 15.33 to 15.92 | 0.0367 | 0.0324 | 0.0042 | 0.0000 |
| 15.92 to 16.51 | 0.0611 | 0.0541 | 0.0069 | 0.0001 |
| 16.51 to 17.10 | 0.0195 | 0.0185 | 0.0010 | 0.0000 |
| 17.10 to 17.69 | 0.0262 | 0.0251 | 0.0011 | 0.0000 |

#### Heat capacity and entropy

With x = hν/kT, a mode adds k·x²eˣ/(eˣ − 1)² to the heat capacity, k[x/(eˣ − 1) − ln(1 − e⁻ˣ)] to the entropy, and hν/2 + kT ln(1 − e⁻ˣ) to the free energy. These are averaged over the mesh, and given per atom. The mean square frequency is 70.28 THz², which corresponds to a Debye temperature of (h/k)·√(5⟨ν²⟩/3) = 519 K.

| T (K) | Free energy (meV) | Energy (meV) | Entropy (k) | Cv (k) | Cv (J/(g K)) |
| --- | --- | --- | --- | --- | --- |
| 0 | 44.06 | 44.06 | 0.0000 | 0.0000 | 0.0000 |
| 30 | 43.89 | 44.40 | 0.1958 | 0.3673 | 0.0422 |
| 40 | 43.67 | 44.80 | 0.3276 | 0.5575 | 0.0640 |
| 50 | 43.32 | 45.36 | 0.4719 | 0.7403 | 0.0850 |
| 75 | 41.90 | 47.40 | 0.8514 | 1.1464 | 0.1317 |
| 100 | 39.66 | 50.24 | 1.2285 | 1.4804 | 0.1701 |
| 125 | 36.62 | 53.74 | 1.5892 | 1.7528 | 0.2013 |
| 150 | 32.82 | 57.76 | 1.9289 | 1.9721 | 0.2265 |
| 200 | 23.16 | 66.98 | 2.5427 | 2.2861 | 0.2626 |
| 250 | 11.03 | 77.29 | 3.0759 | 2.4856 | 0.2855 |
| 300 | −3.25 | 88.30 | 3.5413 | 2.6154 | 0.3004 |
| 350 | −19.41 | 99.77 | 3.9515 | 2.7030 | 0.3105 |
| 400 | −37.24 | 111.56 | 4.3167 | 2.7641 | 0.3175 |
| 450 | −56.55 | 123.57 | 4.6449 | 2.8082 | 0.3226 |
| 500 | −77.22 | 135.74 | 4.9425 | 2.8408 | 0.3263 |
| 600 | −122.12 | 160.43 | 5.4647 | 2.8849 | 0.3314 |
| 700 | −171.19 | 185.41 | 5.9117 | 2.9124 | 0.3345 |
| 800 | −223.84 | 210.59 | 6.3018 | 2.9306 | 0.3366 |
| 900 | −279.67 | 235.91 | 6.6478 | 2.9432 | 0.3381 |
| 1000 | −338.32 | 261.31 | 6.9584 | 2.9524 | 0.3391 |

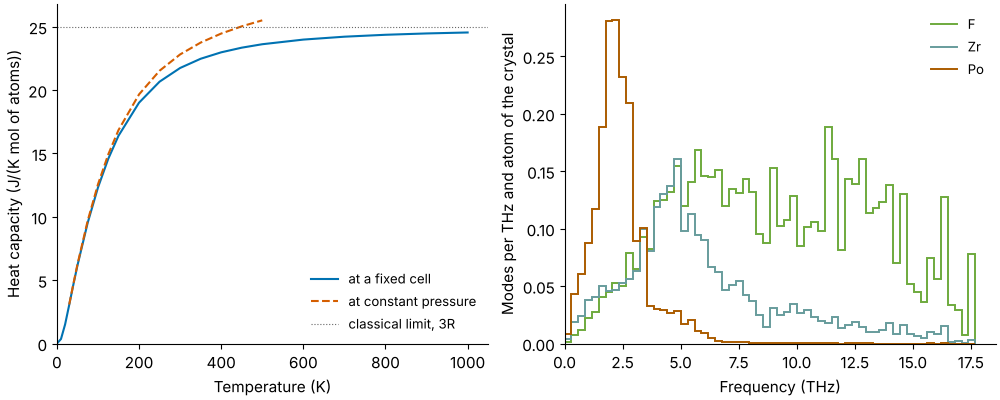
The lattice's heat capacity in S14 (left), and the density of the phonons from which it comes, divided among the elements by their shares of each mode's kinetic energy (right). The curve at constant pressure ends before the strain from warming passes 1.7% in the mean or 3% in one direction.

#### Stiffness

The cell was strained by ±0.6% in each of the six Voigt directions, with shears as engineering strains, and its atoms were relaxed each time. x, y and z are the Cartesian axes in which the conventional cell's unit vectors are a = (1.000, −0.003, −0.001), b = (−0.303, 0.953, −0.007), c = (−0.116, −0.237, 0.965). Stresses are in GPa, and positive in tension.

| Strain | xx | yy | zz | yz | xz | xy | Energy (meV/atom) | Largest shift (Å) |
| --- | --- | --- | --- | --- | --- | --- | --- | --- |
| +xx | 0.636 | 0.069 | 0.021 | −0.046 | 0.010 | −0.014 | 0.239 | 0.089 |
| −xx | −0.686 | −0.104 | −0.041 | 0.048 | −0.003 | 0.008 | 0.253 | 0.065 |
| +yy | 0.093 | 0.183 | 0.194 | −0.014 | 0.000 | 0.009 | 0.070 | 0.047 |
| −yy | −0.088 | −0.227 | −0.231 | 0.020 | −0.003 | −0.012 | 0.084 | 0.052 |
| +zz | 0.012 | 0.204 | 0.470 | 0.010 | 0.005 | −0.001 | 0.179 | 0.028 |
| −zz | −0.041 | −0.210 | −0.524 | −0.009 | −0.004 | 0.002 | 0.193 | 0.023 |
| +yz | −0.050 | −0.017 | 0.009 | 0.072 | −0.006 | −0.002 | 0.027 | 0.026 |
| −yz | 0.046 | 0.017 | −0.011 | −0.071 | 0.007 | 0.002 | 0.026 | 0.025 |
| +xz | 0.004 | 0.000 | 0.004 | −0.006 | 0.158 | 0.012 | 0.059 | 0.009 |
| −xz | −0.005 | −0.003 | −0.006 | 0.007 | −0.156 | −0.012 | 0.058 | 0.009 |
| +xy | −0.009 | 0.007 | −0.001 | −0.001 | 0.013 | 0.071 | 0.026 | 0.016 |
| −xy | 0.010 | −0.011 | 0.002 | 0.003 | −0.011 | −0.071 | 0.026 | 0.016 |

Each column of the stiffness is the difference between two such stresses over 0.012. So C₁₁ = (0.636 − (−0.686))/0.012 = 110.2 GPa. Making the matrix symmetric and giving it the relaxed structure's symmetry changes no entry by more than 0.5 GPa.

| C (GPa) | xx | yy | zz | yz | xz | xy |
| --- | --- | --- | --- | --- | --- | --- |
| xx | 110.2 | 14.7 | 4.8 | −7.9 | 0.9 | −1.7 |
| yy | 14.7 | 34.1 | 34.9 | −2.9 | 0.3 | 1.6 |
| zz | 4.8 | 34.9 | 82.8 | 1.6 | 0.8 | −0.3 |
| yz | −7.9 | −2.9 | 1.6 | 11.9 | −1.0 | −0.3 |
| xz | 0.9 | 0.3 | 0.8 | −1.0 | 26.2 | 2.0 |
| xy | −1.7 | 1.6 | −0.3 | −0.3 | 2.0 | 11.8 |

Its least eigenvalue is 9.7 GPa, so it resists every strain. Its inverse is the compliance S, and one over the sum of S's upper left nine entries is the static bulk modulus under even pressure, 29.6 GPa.

#### Grüneisen parameters

The force constants were calculated again in each of the twelve strained cells. A mode with eigenvector e and angular frequency ω then has γᵢ = −⟨e|∂D/∂εᵢ|e⟩/(2ω²) = −∂ln ω/∂εᵢ, where D is the dynamical matrix, and its volume parameter is the mean of γ along x, y and z. The optical modes at Γ are these. Modes within 0.005 THz share their mean. No separate long-range electric term is added to the phonons, so the splitting of longitudinal from transverse optical modes is missing at Γ and rough near it.

| Mode | THz | Mostly | γ xx | γ yy | γ zz | γ volume |
| --- | --- | --- | --- | --- | --- | --- |
| 4 | 0.92 | Po 53% | 13.08 | 9.40 | 10.33 | 10.94 |
| 5 | 1.15 | Po 61% | 0.05 | 2.81 | 2.85 | 1.90 |
| 6 | 1.22 | Po 58% | 2.33 | 2.89 | 0.73 | 1.98 |
| 7 | 1.35 | Po 61% | 3.58 | −0.22 | 3.13 | 2.16 |
| 8 | 1.44 | Po 73% | 0.85 | −0.61 | 2.64 | 0.96 |
| 9 | 1.62 | Po 67% | 4.40 | 2.11 | 0.85 | 2.45 |
| 10 | 1.71 | Po 67% | 2.17 | 0.35 | 1.08 | 1.20 |
| 11 | 1.73 | Po 62% | 4.71 | −1.28 | 7.89 | 3.77 |
| 12 | 1.80 | Po 72% | 0.86 | 0.69 | 1.98 | 1.18 |
| 13 | 1.83 | Po 58% | 2.83 | −0.27 | 2.03 | 1.53 |
| 14 | 1.87 | Po 85% | 0.96 | 1.06 | 2.83 | 1.62 |
| 15 | 1.97 | Po 81% | 0.79 | 1.26 | 1.23 | 1.09 |
| 16 | 2.01 | Po 73% | 3.08 | −0.45 | 1.00 | 1.21 |
| 17 | 2.11 | Po 65% | 3.45 | −0.23 | 4.74 | 2.65 |
| 18 | 2.20 | Po 78% | 1.97 | 1.19 | 2.12 | 1.76 |
| 19 | 2.32 | Po 81% | 1.21 | 0.87 | 1.87 | 1.32 |
| 20 | 2.37 | Po 70% | 3.21 | 1.42 | 2.59 | 2.41 |
| 21 | 2.42 | Po 45% | 5.09 | −4.66 | 4.10 | 1.51 |
| 22 | 2.46 | Po 82% | 2.26 | −1.84 | 1.75 | 0.72 |
| 23 | 2.55 | Po 78% | 2.89 | −1.20 | 1.86 | 1.18 |
| 24 | 2.57 | Po 73% | 1.76 | 0.55 | 0.54 | 0.95 |
| 25 | 2.64 | Po 57% | 2.43 | 0.54 | 2.99 | 1.99 |
| 26 | 2.71 | Po 70% | 1.47 | 0.13 | 1.10 | 0.90 |
| 27 | 2.80 | F 39% | 0.65 | 1.27 | 1.62 | 1.18 |
| 28 | 2.89 | Po 75% | 1.49 | 1.43 | 2.26 | 1.73 |
| 29 | 2.95 | Po 42% | 1.24 | −2.76 | 4.75 | 1.08 |
| 30 | 3.04 | Po 51% | 0.86 | −1.05 | 1.74 | 0.52 |
| 31 | 3.17 | Po 48% | 0.43 | 0.73 | 1.27 | 0.81 |
| 32 | 3.22 | F 43% | −0.65 | 0.21 | 1.43 | 0.33 |
| 33 | 3.30 | Po 37% | 0.85 | −0.26 | 1.31 | 0.63 |
| 34 | 3.40 | Po 63% | −0.27 | −0.44 | 1.90 | 0.40 |
| 35 | 3.42 | F 59% | 2.19 | 0.54 | 1.15 | 1.29 |
| 36 | 3.52 | Zr 49% | 1.62 | 0.35 | 1.47 | 1.15 |
| 37 | 3.63 | Zr 39% | 1.10 | 0.90 | 2.63 | 1.54 |
| 38 | 3.81 | F 57% | 0.59 | −1.13 | 2.31 | 0.59 |
| 39 | 3.87 | F 44% | 2.29 | 0.55 | 2.53 | 1.79 |
| 40 | 4.08 | Zr 47% | 1.69 | −0.15 | 1.44 | 1.00 |
| 41 | 4.10 | Zr 50% | 0.19 | 0.58 | 0.57 | 0.45 |
| 42 | 4.14 | Zr 55% | 0.43 | 0.91 | 1.03 | 0.79 |
| 43 | 4.36 | Zr 48% | −0.38 | −0.21 | 1.14 | 0.18 |
| 44 | 4.43 | Zr 56% | 1.26 | 1.11 | 1.24 | 1.20 |
| 45 | 4.56 | F 63% | 1.64 | −2.01 | 1.77 | 0.47 |
| 46 | 4.64 | F 46% | −0.95 | 0.55 | 0.18 | −0.07 |
| 47 | 4.67 | Zr 46% | 0.37 | −0.11 | 0.50 | 0.25 |
| 48 | 4.74 | Zr 53% | 0.73 | −1.03 | 1.63 | 0.44 |
| 49 | 4.81 | F 56% | 0.50 | 0.59 | 0.53 | 0.54 |
| 50 | 4.87 | F 59% | 0.16 | −1.87 | 2.09 | 0.13 |
| 51 | 4.88 | Zr 49% | 0.35 | 0.54 | 1.18 | 0.69 |
| 52 | 4.91 | Zr 56% | 0.47 | −0.23 | 0.63 | 0.29 |
| 53 | 5.19 | F 62% | 1.51 | 0.97 | 0.81 | 1.10 |
| 54 | 5.25 | F 46% | 0.48 | −0.05 | 1.10 | 0.51 |
| 55 | 5.34 | F 58% | 1.18 | 0.29 | 0.70 | 0.72 |
| 56 | 5.42 | F 71% | −0.36 | 1.74 | 0.42 | 0.60 |
| 57 | 5.44 | F 66% | 1.52 | 0.25 | 0.88 | 0.88 |
| 58 | 5.56 | F 72% | 0.85 | 0.84 | 0.54 | 0.74 |
| 59 | 5.63 | Zr 45% | 0.81 | 0.13 | 0.61 | 0.52 |
| 60 | 5.72 | F 63% | 0.43 | 0.12 | 1.03 | 0.52 |
| 61 | 5.84 | F 53% | 1.03 | 0.45 | 0.83 | 0.77 |
| 62 | 5.96 | F 57% | −0.07 | 0.77 | 0.30 | 0.33 |
| 63 | 6.03 | Zr 56% | 1.07 | 0.50 | 0.81 | 0.79 |
| 64 | 6.19 | F 67% | 1.13 | −0.16 | 1.03 | 0.67 |
| 65 | 6.21 | F 76% | 0.55 | 0.59 | 0.36 | 0.50 |
| 66 | 6.27 | F 64% | −0.05 | 0.44 | 0.86 | 0.42 |
| 67 | 6.33 | F 75% | 1.45 | 1.18 | 0.69 | 1.11 |
| 68 | 6.50 | F 63% | 1.06 | −0.18 | 1.75 | 0.87 |
| 69 | 6.62 | F 72% | 0.35 | 1.26 | 0.70 | 0.77 |
| 70 | 6.68 | F 61% | 0.65 | 0.57 | 0.44 | 0.55 |
| 71 | 6.91 | F 81% | 1.41 | 0.54 | 0.95 | 0.97 |
| 72 | 7.14 | F 74% | 1.51 | 0.67 | 1.41 | 1.20 |
| 73 | 7.28 | F 72% | 1.06 | 0.57 | 0.43 | 0.69 |
| 74 | 7.37 | F 69% | 1.34 | 0.92 | 0.57 | 0.94 |
| 75 | 7.43 | F 75% | 0.45 | 0.72 | 0.71 | 0.63 |
| 76 | 7.55 | F 78% | 0.25 | 1.44 | 0.82 | 0.84 |
| 77 | 7.64 | F 83% | 0.10 | 0.78 | 2.44 | 1.11 |
| 78 | 7.82 | F 85% | 1.02 | 1.14 | 0.71 | 0.96 |
| 79 | 7.97 | F 71% | −0.06 | 1.31 | 0.56 | 0.60 |
| 80 | 8.09 | F 64% | 0.80 | 0.44 | 0.90 | 0.71 |
| 81 | 8.31 | F 73% | 0.81 | 0.21 | 1.44 | 0.82 |
| 82 | 8.35 | F 78% | 1.53 | 0.58 | 3.04 | 1.72 |
| 83 | 8.63 | F 84% | 0.47 | 0.06 | 0.59 | 0.37 |
| 84 | 8.86 | F 90% | 0.92 | 0.27 | 1.21 | 0.80 |
| 85 | 8.89 | F 86% | 0.84 | 0.78 | 0.98 | 0.87 |
| 86 | 9.04 | F 84% | 0.68 | 0.88 | 0.31 | 0.63 |
| 87 | 9.14 | F 82% | 1.01 | 0.49 | 0.50 | 0.67 |
| 88 | 9.35 | F 80% | 0.43 | 0.85 | 0.57 | 0.62 |
| 89 | 9.67 | F 88% | 0.35 | 1.17 | 0.32 | 0.62 |
| 90 | 9.87 | F 84% | −0.35 | 1.22 | 0.33 | 0.40 |
| 91 | 9.98 | F 69% | 2.93 | 0.42 | 0.48 | 1.28 |
| 92 | 10.42 | F 75% | 1.42 | 0.63 | 0.59 | 0.88 |
| 93 | 10.45 | F 84% | 0.99 | 0.38 | 0.40 | 0.59 |
| 94 | 10.67 | F 77% | 0.93 | 1.48 | 0.06 | 0.82 |
| 95 | 10.81 | F 73% | 0.66 | 0.61 | 0.09 | 0.45 |
| 96 | 11.03 | F 77% | 0.85 | 0.65 | 0.18 | 0.56 |
| 97 | 11.15 | F 87% | 1.18 | −0.06 | 0.61 | 0.58 |
| 98 | 11.23 | F 88% | 0.40 | 1.24 | 0.59 | 0.74 |
| 99 | 11.29 | F 90% | 0.83 | 1.12 | 0.52 | 0.82 |
| 100 | 11.48 | F 89% | 1.06 | −0.05 | 0.75 | 0.59 |
| 101 | 11.56 | F 87% | 0.69 | 0.44 | 0.24 | 0.46 |
| 102 | 11.73 | F 86% | 0.79 | 0.97 | 0.38 | 0.71 |
| 103 | 11.93 | F 76% | 1.47 | 0.20 | 0.36 | 0.67 |
| 104 | 12.28 | F 93% | 1.21 | 0.44 | 0.57 | 0.74 |
| 105 | 12.35 | F 86% | 1.98 | 0.22 | 0.87 | 1.02 |
| 106 | 12.49 | F 86% | 1.57 | 0.88 | 0.58 | 1.01 |
| 107 | 12.69 | F 90% | 1.63 | 0.49 | 0.75 | 0.96 |
| 108 | 12.86 | F 89% | 1.77 | 0.84 | 0.63 | 1.08 |
| 109 | 12.92 | F 88% | 2.13 | 0.42 | 0.74 | 1.10 |
| 110 | 13.10 | F 96% | 1.82 | 0.62 | 0.75 | 1.06 |
| 111 | 13.17 | F 94% | 1.70 | 1.28 | 0.40 | 1.12 |
| 112 | 13.41 | F 90% | 1.59 | 1.43 | 0.41 | 1.14 |
| 113 | 13.67 | F 91% | 0.50 | 0.24 | 0.61 | 0.45 |
| 114 | 13.84 | F 92% | 0.54 | 0.09 | 0.47 | 0.37 |
| 115 | 13.91 | F 92% | 2.26 | 0.26 | −0.01 | 0.84 |
| 116 | 14.04 | F 87% | 1.84 | −0.24 | 0.92 | 0.84 |
| 117 | 14.33 | F 88% | 0.56 | 0.05 | 0.48 | 0.36 |
| 118 | 14.44 | F 90% | 0.84 | −0.22 | 0.04 | 0.22 |
| 119 | 14.65 | F 88% | −0.16 | 0.11 | 0.48 | 0.14 |
| 120 | 14.91 | F 86% | 0.30 | 0.79 | 0.64 | 0.58 |
| 121 | 15.35 | F 91% | −0.23 | 0.50 | 1.11 | 0.46 |
| 122 | 15.87 | F 87% | 0.67 | 0.60 | 0.74 | 0.67 |
| 123 | 16.23 | F 85% | 0.55 | 0.71 | 0.76 | 0.67 |
| 124 | 16.35 | F 94% | 0.25 | 0.48 | 0.73 | 0.49 |
| 125 | 16.46 | F 98% | 0.65 | 0.54 | 0.58 | 0.59 |
| 126 | 17.69 | F 98% | 1.15 | 0.36 | 0.11 | 0.54 |

Over the whole mesh, with the branches numbered by frequency at each wave vector:

| Branch | Range (THz) | Mean γ | Its standard deviation | Heat capacity at 300 K (k) | Mostly |
| --- | --- | --- | --- | --- | --- |
| 1 | 0.57i to 0.54 | 58.81 | 153.84 | 0.670 | Po 63% |
| 2 | 0.23 to 0.88 | 6.75 | 5.47 | 0.999 | Po 62% |
| 3 | 0.35 to 1.09 | 4.04 | 2.64 | 0.998 | Po 61% |
| 4 | 0.85 to 1.20 | 4.74 | 2.81 | 0.998 | Po 59% |
| 5 | 1.01 to 1.31 | 3.37 | 1.89 | 0.997 | Po 62% |
| 6 | 1.12 to 1.44 | 2.56 | 1.00 | 0.996 | Po 63% |
| 7 | 1.36 to 1.60 | 2.13 | 0.80 | 0.995 | Po 65% |
| 8 | 1.45 to 1.64 | 1.43 | 0.64 | 0.995 | Po 66% |
| 9 | 1.55 to 1.73 | 1.52 | 0.66 | 0.994 | Po 69% |
| 10 | 1.64 to 1.80 | 1.27 | 0.57 | 0.994 | Po 68% |
| 11 | 1.72 to 1.89 | 1.37 | 0.52 | 0.993 | Po 72% |
| 12 | 1.77 to 1.97 | 1.58 | 0.56 | 0.992 | Po 74% |
| 13 | 1.85 to 2.04 | 1.61 | 0.47 | 0.992 | Po 77% |
| 14 | 1.88 to 2.09 | 1.52 | 0.45 | 0.992 | Po 78% |
| 15 | 1.92 to 2.13 | 1.36 | 0.39 | 0.991 | Po 79% |
| 16 | 2.01 to 2.17 | 1.27 | 0.50 | 0.991 | Po 75% |
| 17 | 2.05 to 2.22 | 1.38 | 0.57 | 0.990 | Po 73% |
| 18 | 2.16 to 2.29 | 1.58 | 0.51 | 0.989 | Po 73% |
| 19 | 2.23 to 2.37 | 1.56 | 0.53 | 0.989 | Po 71% |
| 20 | 2.28 to 2.43 | 1.51 | 0.48 | 0.988 | Po 71% |
| 21 | 2.34 to 2.48 | 1.47 | 0.58 | 0.988 | Po 69% |
| 22 | 2.44 to 2.57 | 1.25 | 0.47 | 0.987 | Po 72% |
| 23 | 2.48 to 2.63 | 1.00 | 0.44 | 0.986 | Po 71% |
| 24 | 2.54 to 2.71 | 1.03 | 0.37 | 0.985 | Po 66% |
| 25 | 2.64 to 2.79 | 0.96 | 0.44 | 0.984 | Po 65% |
| 26 | 2.66 to 2.86 | 1.45 | 0.42 | 0.984 | Po 61% |
| 27 | 2.74 to 2.92 | 1.28 | 0.45 | 0.983 | Po 53% |
| 28 | 2.86 to 3.01 | 1.40 | 0.32 | 0.982 | Po 55% |
| 29 | 2.89 to 3.15 | 1.19 | 0.29 | 0.981 | Po 43% |
| 30 | 3.01 to 3.25 | 1.13 | 0.35 | 0.979 | Po 42% |
| 31 | 3.05 to 3.34 | 0.64 | 0.40 | 0.978 | Po 44% |
| 32 | 3.22 to 3.40 | 0.70 | 0.32 | 0.977 | Po 36% |
| 33 | 3.27 to 3.59 | 0.78 | 0.29 | 0.976 | Zr 35% |
| 34 | 3.36 to 3.69 | 0.75 | 0.33 | 0.975 | Zr 39% |
| 35 | 3.43 to 3.80 | 0.89 | 0.28 | 0.973 | F 42% |
| 36 | 3.53 to 3.91 | 0.96 | 0.31 | 0.971 | Zr 43% |
| 37 | 3.62 to 3.97 | 0.87 | 0.32 | 0.970 | F 42% |
| 38 | 3.73 to 4.07 | 0.88 | 0.36 | 0.968 | F 48% |
| 39 | 3.86 to 4.15 | 0.87 | 0.39 | 0.967 | F 48% |
| 40 | 3.99 to 4.24 | 0.62 | 0.22 | 0.965 | Zr 47% |
| 41 | 4.06 to 4.29 | 0.55 | 0.23 | 0.964 | Zr 46% |
| 42 | 4.12 to 4.33 | 0.48 | 0.21 | 0.962 | Zr 46% |
| 43 | 4.23 to 4.41 | 0.44 | 0.21 | 0.961 | Zr 46% |
| 44 | 4.36 to 4.48 | 0.61 | 0.29 | 0.959 | F 45% |
| 45 | 4.44 to 4.57 | 0.45 | 0.19 | 0.958 | F 46% |
| 46 | 4.52 to 4.64 | 0.38 | 0.20 | 0.956 | Zr 46% |
| 47 | 4.62 to 4.73 | 0.43 | 0.21 | 0.955 | Zr 49% |
| 48 | 4.68 to 4.80 | 0.53 | 0.18 | 0.953 | Zr 51% |
| 49 | 4.72 to 4.89 | 0.57 | 0.19 | 0.952 | Zr 51% |
| 50 | 4.77 to 5.00 | 0.54 | 0.19 | 0.951 | Zr 46% |
| 51 | 4.85 to 5.04 | 0.51 | 0.19 | 0.950 | F 52% |
| 52 | 4.92 to 5.12 | 0.48 | 0.17 | 0.948 | F 50% |
| 53 | 5.05 to 5.20 | 0.54 | 0.21 | 0.946 | F 54% |
| 54 | 5.16 to 5.31 | 0.60 | 0.11 | 0.944 | F 50% |
| 55 | 5.26 to 5.37 | 0.66 | 0.15 | 0.942 | F 48% |
| 56 | 5.32 to 5.51 | 0.70 | 0.13 | 0.940 | F 46% |
| 57 | 5.38 to 5.53 | 0.74 | 0.21 | 0.938 | F 55% |
| 58 | 5.46 to 5.64 | 0.61 | 0.19 | 0.936 | F 57% |
| 59 | 5.57 to 5.72 | 0.68 | 0.17 | 0.934 | F 56% |
| 60 | 5.67 to 5.82 | 0.80 | 0.23 | 0.933 | F 67% |
| 61 | 5.76 to 5.91 | 0.77 | 0.17 | 0.930 | F 63% |
| 62 | 5.86 to 6.00 | 0.83 | 0.22 | 0.928 | F 56% |
| 63 | 5.94 to 6.12 | 0.79 | 0.17 | 0.926 | F 57% |
| 64 | 6.03 to 6.18 | 0.79 | 0.15 | 0.924 | F 64% |
| 65 | 6.16 to 6.32 | 0.86 | 0.25 | 0.921 | F 65% |
| 66 | 6.25 to 6.38 | 0.82 | 0.30 | 0.919 | F 65% |
| 67 | 6.36 to 6.54 | 0.92 | 0.27 | 0.916 | F 73% |
| 68 | 6.47 to 6.60 | 0.75 | 0.22 | 0.914 | F 71% |
| 69 | 6.57 to 6.74 | 0.86 | 0.24 | 0.911 | F 71% |
| 70 | 6.67 to 6.87 | 0.67 | 0.13 | 0.907 | F 66% |
| 71 | 6.85 to 7.00 | 0.69 | 0.21 | 0.904 | F 73% |
| 72 | 6.96 to 7.15 | 0.93 | 0.32 | 0.900 | F 74% |
| 73 | 7.10 to 7.32 | 0.78 | 0.21 | 0.896 | F 74% |
| 74 | 7.24 to 7.40 | 0.72 | 0.14 | 0.893 | F 66% |
| 75 | 7.38 to 7.54 | 0.83 | 0.15 | 0.890 | F 66% |
| 76 | 7.48 to 7.63 | 0.76 | 0.08 | 0.887 | F 73% |
| 77 | 7.64 to 7.79 | 0.98 | 0.17 | 0.882 | F 78% |
| 78 | 7.71 to 7.87 | 0.90 | 0.16 | 0.880 | F 74% |
| 79 | 7.85 to 8.04 | 0.85 | 0.22 | 0.875 | F 76% |
| 80 | 7.94 to 8.20 | 0.85 | 0.22 | 0.872 | F 76% |
| 81 | 8.07 to 8.33 | 1.48 | 0.46 | 0.868 | F 79% |
| 82 | 8.31 to 8.54 | 0.88 | 0.45 | 0.862 | F 79% |
| 83 | 8.53 to 8.73 | 0.55 | 0.15 | 0.856 | F 88% |
| 84 | 8.76 to 8.91 | 0.82 | 0.09 | 0.848 | F 84% |
| 85 | 8.89 to 9.06 | 0.79 | 0.06 | 0.845 | F 80% |
| 86 | 9.04 to 9.25 | 0.65 | 0.13 | 0.840 | F 84% |
| 87 | 9.15 to 9.45 | 0.63 | 0.14 | 0.833 | F 80% |
| 88 | 9.35 to 9.67 | 0.69 | 0.12 | 0.828 | F 80% |
| 89 | 9.55 to 9.80 | 0.70 | 0.13 | 0.823 | F 80% |
| 90 | 9.70 to 9.93 | 0.69 | 0.17 | 0.817 | F 81% |
| 91 | 9.84 to 10.05 | 0.88 | 0.23 | 0.813 | F 75% |
| 92 | 10.01 to 10.41 | 0.68 | 0.10 | 0.805 | F 77% |
| 93 | 10.22 to 10.50 | 0.74 | 0.08 | 0.800 | F 75% |
| 94 | 10.38 to 10.66 | 0.65 | 0.12 | 0.795 | F 79% |
| 95 | 10.61 to 10.88 | 0.57 | 0.10 | 0.786 | F 81% |
| 96 | 10.75 to 11.02 | 0.64 | 0.06 | 0.781 | F 85% |
| 97 | 10.92 to 11.20 | 0.70 | 0.10 | 0.776 | F 82% |
| 98 | 11.24 to 11.33 | 0.57 | 0.09 | 0.768 | F 90% |
| 99 | 11.30 to 11.42 | 0.54 | 0.10 | 0.765 | F 93% |
| 100 | 11.44 to 11.57 | 0.54 | 0.08 | 0.760 | F 90% |
| 101 | 11.52 to 11.63 | 0.54 | 0.11 | 0.757 | F 87% |
| 102 | 11.69 to 11.85 | 0.65 | 0.08 | 0.751 | F 87% |
| 103 | 11.80 to 11.93 | 0.70 | 0.06 | 0.747 | F 85% |
| 104 | 12.15 to 12.28 | 0.86 | 0.10 | 0.734 | F 91% |
| 105 | 12.26 to 12.39 | 0.97 | 0.09 | 0.730 | F 89% |
| 106 | 12.41 to 12.52 | 0.99 | 0.08 | 0.725 | F 87% |
| 107 | 12.54 to 12.70 | 1.07 | 0.10 | 0.720 | F 90% |
| 108 | 12.74 to 12.87 | 0.95 | 0.09 | 0.713 | F 92% |
| 109 | 12.82 to 12.94 | 1.08 | 0.09 | 0.710 | F 92% |
| 110 | 12.95 to 13.11 | 1.07 | 0.13 | 0.705 | F 92% |
| 111 | 13.16 to 13.36 | 1.00 | 0.15 | 0.697 | F 91% |
| 112 | 13.39 to 13.50 | 0.90 | 0.19 | 0.690 | F 92% |
| 113 | 13.52 to 13.79 | 0.65 | 0.10 | 0.683 | F 92% |
| 114 | 13.73 to 13.89 | 0.40 | 0.10 | 0.676 | F 91% |
| 115 | 13.88 to 14.08 | 0.59 | 0.13 | 0.669 | F 90% |
| 116 | 14.04 to 14.21 | 0.77 | 0.07 | 0.665 | F 86% |
| 117 | 14.25 to 14.51 | 0.34 | 0.12 | 0.655 | F 90% |
| 118 | 14.45 to 14.74 | 0.30 | 0.12 | 0.647 | F 90% |
| 119 | 14.63 to 14.83 | 0.46 | 0.18 | 0.642 | F 87% |
| 120 | 14.90 to 15.34 | 0.56 | 0.03 | 0.628 | F 87% |
| 121 | 15.34 to 15.98 | 0.52 | 0.11 | 0.608 | F 89% |
| 122 | 15.76 to 16.00 | 0.71 | 0.03 | 0.599 | F 89% |
| 123 | 16.14 to 16.31 | 0.66 | 0.04 | 0.586 | F 83% |
| 124 | 16.32 to 16.42 | 0.59 | 0.07 | 0.582 | F 93% |
| 125 | 16.47 to 17.16 | 0.46 | 0.12 | 0.565 | F 95% |
| 126 | 17.41 to 17.69 | 0.61 | 0.08 | 0.537 | F 96% |

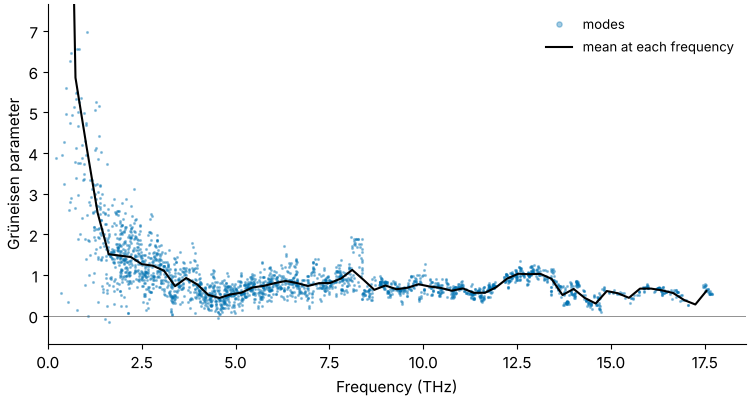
The volume Grüneisen parameters of 2,500 modes of S14 picked at random from the mesh, of which 25 lie outside the plot. A positive one softens as the crystal swells. Modes with a negative one hold 0.2% of the heat capacity at 300 K.

#### Expansion to first order

Warming at a fixed cell builds up a thermal pressure, positive in compression, whose slope with temperature is Σ c·γᵢ/V over the modes, where c is a mode's heat capacity. Letting the cell yield turns that into α = S·Σ c·γ/V. At 300 K, Cv = 2.6154 k per atom and V = 20.014 Å³ per atom, so Cv/V = 1.8042 MPa/K.

| Direction | γ, weighted by heat capacity | Thermal pressure's slope (MPa/K) | α (10⁻⁶/K) |
| --- | --- | --- | --- |
| xx | 1.849 | 3.336 | 34.20 |
| yy | 0.701 | 1.266 | −37.65 |
| zz | 2.108 | 3.803 | 59.58 |
| yz | 0.081 | 0.147 | 17.55 |
| xz | −0.049 | −0.089 | −6.14 |
| xy | −0.014 | −0.026 | 10.69 |

The first three add up to a volume coefficient of 56.1×10⁻⁶/K, and the shears are engineering strains. The tensor's principal values are −38.9, 34.4, 60.6×10⁻⁶/K. Zero-point motion alone swells the static cell by 0.69% in volume. The heat capacity at constant pressure adds T·V·α·C·α, which is 0.1287 k per atom at 300 K.

| T (K) | γ = αBV/Cv | α along a (10⁻⁶/K) | along b | along c | α volume | Volume over the static one (%) | Cp (J/(K mol of atoms)) |
| --- | --- | --- | --- | --- | --- | --- | --- |
| 30 | 3.364 | 17.60 | −18.47 | 28.82 | 28.79 | 0.758 | 3.084 |
| 40 | 2.371 | 20.06 | −24.29 | 33.65 | 30.81 | 0.787 | 4.689 |
| 50 | 1.889 | 21.99 | −28.61 | 37.24 | 32.60 | 0.819 | 6.236 |
| 75 | 1.379 | 25.37 | −34.49 | 42.84 | 36.85 | 0.906 | 9.692 |
| 100 | 1.184 | 27.62 | −36.46 | 45.82 | 40.86 | 1.003 | 12.560 |
| 125 | 1.086 | 29.28 | −36.80 | 47.55 | 44.38 | 1.110 | 14.920 |
| 150 | 1.029 | 30.57 | −36.54 | 48.62 | 47.31 | 1.225 | 16.844 |
| 200 | 0.968 | 32.35 | −35.64 | 49.81 | 51.59 | 1.473 | 19.662 |
| 250 | 0.938 | 33.46 | −34.84 | 50.41 | 54.34 | 1.738 | 21.528 |
| 300 | 0.921 | 34.18 | −34.25 | 50.75 | 56.13 | 2.014 | 22.816 |
| 350 | 0.910 | 34.66 | −33.83 | 50.96 | 57.33 | 2.298 | 23.750 |
| 400 | 0.903 | 34.99 | −33.52 | 51.10 | 58.18 | 2.587 | 24.463 |
| 450 | 0.898 | 35.23 | −33.30 | 51.20 | 58.78 | 2.880 | 25.032 |
| 500 | 0.895 | 35.41 | −33.13 | 51.27 | 59.23 | 3.175 | 25.506 |

Under 30 K the mesh is too coarse for the few modes that count. By 600 K the strain from warming has passed 1.7% in the mean or 3% in one direction, and a theory of first order gives no value.

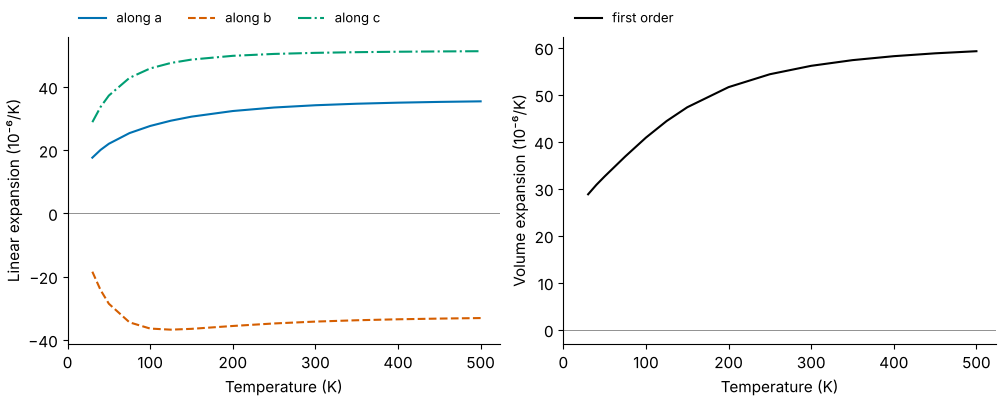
The coefficients of thermal expansion of S14, along the conventional cell's axes to first order (left) and of its volume (right). The first-order curves end before the strain from warming passes 1.7% in the mean or 3% in one direction.

#### The quasi-harmonic approximation over volume

At each of these volumes the cell's shape and the atoms were relaxed in the static potential, and the phonons were calculated again. Energies are in meV per atom, the static one being measured from the static minimum.

| Change (%) | Volume (Å³/atom) | Static energy | Static pressure (GPa) | Lowest mode (THz) | Mean (THz) | Phonons' free energy at 0 K | 300 K | 600 K | 900 K | In the fit |
| --- | --- | --- | --- | --- | --- | --- | --- | --- | --- | --- |
| 0.0 | 20.014 | 0.00 | 0.000 | 0.57i | 7.101 | 44.06 | −3.25 | −122.12 | −279.67 | no |
| 1.0 | 20.214 | 0.17 | −0.247 | 0.78i | 7.060 | 43.81 | −3.45 | −122.26 | −279.70 | no |
| 2.0 | 20.415 | 0.61 | −0.474 | 0.83i | 7.038 | 43.67 | −3.54 | −122.40 | −279.91 | no |
| 3.5 | 20.715 | 1.81 | −0.702 | 0.68i | 6.994 | 43.39 | −4.54 | −124.37 | −282.88 | no |
| 5.0 | 21.015 | 3.30 | −0.880 | 0.11 | 6.972 | 43.25 | −5.13 | −125.86 | −285.44 | no |
| 7.0 | 21.415 | 5.85 | −1.180 | 0.12 | 6.918 | 42.91 | −5.81 | −127.10 | −287.27 | no |
| 9.5 | 21.916 | 10.10 | −1.540 | 0.13 | 6.855 | 42.52 | −6.56 | −128.46 | −289.26 | no |

The scan's 2 volumes below the static one aren't shown, and the fit uses none of them.

Modes that are imaginary or under 0.1 THz are left out of the sums, and take their entropy with them. So the fit uses the longest run of volumes round the static one in which a real lowest mode keeps a third of its frequency, the share that is left out changes by under 0.05%, the cell relaxed, and the results lie on smooth curves.

Fewer than five volumes remain, or the least free energy lies outside them even at 0 K, so this route gives no value.

#### Error bars

A repeat of S14 in a supercell of 168 atoms had atoms that moved by 0.77 Å under one sign of the yy strain and 0.08 Å under the other, and so fell into another minimum, so it gives no value, and the results are sensitive to those settings.

No second calculation gave a value, so there is no error bar.

### The polymorph's values

| At 300 K | Value | Error bar | The bar covers |
| --- | --- | --- | --- |
| Volume expansion, first order (10⁻⁶/K) | 56.1 | not calculated | nothing |
| Grüneisen parameter, αBV/Cv | 0.92 | not calculated | nothing |
| Cp (J/(K mol of atoms)) | 22.82 | not calculated | nothing |
| Vibrational entropy (J/(K mol of atoms)) | 29.44 | not calculated | nothing |
| Static bulk modulus (GPa) | 29.6 | not calculated | nothing |
| Cp (J/(g K)) | 0.315 | not calculated | nothing |
| Debye temperature of the hot limit, from the mean square frequency (K) | 519 | not calculated | nothing |

The linear expansion of S14 at 300 K, to first order and in 10⁻⁶/K, is:

| Run | Along a | Along b | Along c | Least principal value | Middle | Greatest |
| --- | --- | --- | --- | --- | --- | --- |
| Main | 34.2 | −34.2 | 50.7 | −38.9 | 34.4 | 60.6 |

As a test, six supercells were drawn from the harmonic phonons' own distribution of displacements, with zero-point motion. This is the rms force that the harmonic constants miss in them, as a share of the whole, at the first of 100, 300 and 600 K where it passes 40%. A large share need not shift an element's mean frequency much.

| T (K) | All atoms of S14 | F | Zr | Po |
| --- | --- | --- | --- | --- |
| 600 | 47% | 47% | 49% | 41% |

No bar covers anharmonicity beyond the quasi-harmonic level or the functional's error. A repeat of S14 in a supercell of 168 atoms had atoms that moved by 0.77 Å under one sign of the yy strain and 0.08 Å under the other, and so fell into another minimum, so it gives no value, and the results are sensitive to those settings. For S14 the route over volume gave too little to compare with, so the expansion's bar lacks the two theories' difference, which may be its largest part. For these phonons DFT's structure of S14 was relaxed afresh in PET-MAD, which changed it by 1.5% in volume and up to 0.73 Å in an atom's place. The phonons are those of the result, which can differ from the search's structure too. With the force constants interpolated between the supercell's own wave vectors, S14 has imaginary modes down to 0.59i THz, which are left out of any sum that meets them. At q = (1/2, 1/2, 0) in the conventional cell's reciprocal axes, interpolation gives 0.59i THz, and a supercell that holds that wave vector gives 0.60i THz. So the structure may distort when cold, and values that hang on the lowest modes are unsure. In S14 47% of the rms force at 600 K isn't harmonic, so its values at that temperature and above are rough. No separate long-range electric term is added to the phonons, so the splitting of longitudinal from transverse optical modes is missing at Γ and rough near it. Values above room temperature assume that the phase survives.



## Thermal conductivity of the lattice of polymorph S14

The potential here is PET-MAD (pet-mad-s v1.6.0), an open one that learned r²SCAN and covers these elements. It has no spin–orbit coupling, and no bar covers that. Po is given a mass of 208.98, and the heat and damage of radioactive decay are left out.

Phonons carry heat in two ways. Each mode travels as a particle until it is scattered, which gives κ = Σ c·v·v·τ/V from its heat capacity c, group velocity v and lifetime τ. Where branches lie closer together than their widths, heat also passes between them like a wave. That second part, the coherence, comes from the terms of the Green–Kubo formula that join two different branches at one wave vector, each weighted by a Lorentzian of their difference in frequency with the sum of their widths. It is negligible in simple crystals, but its share grows with temperature, and it can dominate in large or soft cells. Both need the modes' widths, and so the cubic part of the energy.

### Polymorph S14

The structure (42 atoms in the primitive cell) is at rest in the potential, and its harmonic constants come from a supercell of 294 atoms.

#### How anharmonic it is

Six supercells were drawn at each temperature from the harmonic phonons' own distribution of displacements, with zero-point motion and without modes under 0.3 THz. The measure is the rms of the force that the harmonic constants miss, over the rms of the whole force. Perturbation theory is taken here to be rough where that passes 0.4.

| T (K) | All atoms | F | Zr | Po |
| --- | --- | --- | --- | --- |
| 100 | 0.205 | 0.195 | 0.220 | 0.184 |
| 300 | 0.301 | 0.289 | 0.326 | 0.248 |
| 600 | 0.472 | 0.468 | 0.489 | 0.405 |

#### Third-order force constants

Each atom of the primitive cell was moved by ±0.03 Å along each axis, together with each atom within 6.10 Å of it, in a supercell of 168 atoms. That took 76,968 supercells. From the force F on a third atom, Φ = −[F(+,+) − F(+,−) − F(−,+) + F(−,−)]/(4h²), where h is the step. The constants were kept for the 58,098 ordered sets of three atoms, the first in the primitive cell, that all lie within that range of one another. They should not depend on the order of the three, and averaging over the orders changed them by 11.41%. They should also sum to zero over any one atom, since moving the whole crystal costs nothing. The cut-off breaks that rule slightly, and restoring it changed them by 6.08%.

#### Widths

A mode decays into two others, or merges with one, at a rate given by the golden rule, and its width is that rate over 2π. The sum runs over a mesh of 108 wave vectors, of which 56 are distinct, with tetrahedra for the conservation of energy. Natural isotopes add a width that doesn't depend on temperature. Widths here are full widths in THz, and a lifetime is τ = 1/(2π × width). These are the optical modes at Γ. The rule fails for a mode that is wider than its frequency, and overstates the isotopes' width in a flat branch. No separate long-range electric term is added to the phonons, so the splitting of longitudinal from transverse optical modes is missing at Γ and rough near it.

| Mode | THz | Width at 100 K | 300 K | 600 K | From isotopes | Lifetime at 300 K (ps) |
| --- | --- | --- | --- | --- | --- | --- |
| 4 | 0.92 | 0.3112 | overdamped | overdamped | 0.0000 | overdamped |
| 5 | 1.15 | 0.1765 | 0.5341 | 1.0695 | 0.0000 | 0.298 |
| 6 | 1.22 | 0.0668 | 0.2071 | 0.4159 | 0.0000 | 0.769 |
| 7 | 1.35 | 0.0948 | 0.2950 | 0.5931 | 0.0000 | 0.539 |
| 8 | 1.44 | 0.0859 | 0.2659 | 0.5341 | 0.0000 | 0.598 |
| 9 | 1.62 | 0.1144 | 0.3606 | 0.7261 | 0.0000 | 0.441 |
| 10 | 1.71 | 0.1332 | 0.4167 | 0.8383 | 0.0000 | 0.382 |
| 11 | 1.73 | 0.2588 | 0.7994 | 1.6049 | 0.0000 | 0.199 |
| 12 | 1.80 | 0.0850 | 0.2648 | 0.5325 | 0.0000 | 0.601 |
| 13 | 1.83 | 0.0679 | 0.2175 | 0.4389 | 0.0000 | 0.732 |
| 14 | 1.87 | 0.0510 | 0.1603 | 0.3226 | 0.0000 | 0.993 |
| 15 | 1.97 | 0.0496 | 0.1595 | 0.3218 | 0.0000 | 0.998 |
| 16 | 2.01 | 0.1523 | 0.4768 | 0.9586 | 0.0000 | 0.334 |
| 17 | 2.11 | 0.2377 | 0.7397 | 1.4869 | 0.0000 | 0.215 |
| 18 | 2.20 | 0.0872 | 0.2742 | 0.5519 | 0.0000 | 0.580 |
| 19 | 2.32 | 0.0857 | 0.2697 | 0.5432 | 0.0001 | 0.590 |
| 20 | 2.37 | 0.1781 | 0.5560 | 1.1178 | 0.0001 | 0.286 |
| 21 | 2.42 | 0.5010 | 1.5513 | overdamped | 0.0001 | 0.103 |
| 22 | 2.46 | 0.1693 | 0.5231 | 1.0504 | 0.0000 | 0.304 |
| 23 | 2.55 | 0.1505 | 0.4660 | 0.9359 | 0.0000 | 0.341 |
| 24 | 2.57 | 0.1065 | 0.3358 | 0.6763 | 0.0000 | 0.474 |
| 25 | 2.64 | 0.3057 | 0.9522 | 1.9143 | 0.0000 | 0.167 |
| 26 | 2.71 | 0.1491 | 0.4651 | 0.9355 | 0.0000 | 0.342 |
| 27 | 2.80 | 0.1062 | 0.3513 | 0.7122 | 0.0001 | 0.453 |
| 28 | 2.89 | 0.0697 | 0.2222 | 0.4484 | 0.0001 | 0.716 |
| 29 | 2.95 | 0.6263 | 1.9298 | overdamped | 0.0004 | 0.0825 |
| 30 | 3.04 | 0.1841 | 0.5747 | 1.1559 | 0.0001 | 0.277 |
| 31 | 3.17 | 0.1507 | 0.4735 | 0.9537 | 0.0003 | 0.336 |
| 32 | 3.22 | 0.0922 | 0.3052 | 0.6202 | 0.0003 | 0.521 |
| 33 | 3.30 | 0.1244 | 0.3969 | 0.8013 | 0.0005 | 0.401 |
| 34 | 3.40 | 0.1847 | 0.5784 | 1.1654 | 0.0006 | 0.275 |
| 35 | 3.42 | 0.1904 | 0.5980 | 1.2069 | 0.0003 | 0.266 |
| 36 | 3.52 | 0.0581 | 0.1956 | 0.3994 | 0.0011 | 0.809 |
| 37 | 3.63 | 0.1665 | 0.5241 | 1.0580 | 0.0005 | 0.303 |
| 38 | 3.81 | 0.4404 | 1.3649 | 2.7451 | 0.0008 | 0.117 |
| 39 | 3.87 | 0.2055 | 0.6478 | 1.3083 | 0.0010 | 0.245 |
| 40 | 4.08 | 0.2292 | 0.6970 | 1.4002 | 0.0019 | 0.228 |
| 41 | 4.10 | 0.1034 | 0.3257 | 0.6567 | 0.0019 | 0.486 |
| 42 | 4.14 | 0.1276 | 0.4128 | 0.8378 | 0.0020 | 0.384 |
| 43 | 4.36 | 0.1417 | 0.4392 | 0.8853 | 0.0016 | 0.361 |
| 44 | 4.43 | 0.1457 | 0.4650 | 0.9417 | 0.0037 | 0.340 |
| 45 | 4.56 | 0.2592 | 0.8125 | 1.6388 | 0.0005 | 0.196 |
| 46 | 4.64 | 0.1219 | 0.3872 | 0.7839 | 0.0007 | 0.410 |
| 47 | 4.67 | 0.1721 | 0.5359 | 1.0804 | 0.0068 | 0.293 |
| 48 | 4.74 | 0.3451 | 1.0403 | 2.0866 | 0.0131 | 0.151 |
| 49 | 4.81 | 0.1246 | 0.3981 | 0.8063 | 0.0032 | 0.397 |
| 50 | 4.87 | 0.3695 | 1.1148 | 2.2370 | 0.0012 | 0.143 |
| 51 | 4.88 | 0.1182 | 0.3753 | 0.7597 | 0.0023 | 0.422 |
| 52 | 4.91 | 0.1763 | 0.5364 | 1.0774 | 0.0023 | 0.295 |
| 53 | 5.19 | 0.1279 | 0.4099 | 0.8313 | 0.0001 | 0.388 |
| 54 | 5.25 | 0.1295 | 0.4075 | 0.8240 | 0.0047 | 0.386 |
| 55 | 5.34 | 0.1690 | 0.5321 | 1.0758 | 0.0065 | 0.296 |
| 56 | 5.42 | 0.1524 | 0.4920 | 0.9982 | 0.0023 | 0.322 |
| 57 | 5.44 | 0.1450 | 0.4656 | 0.9444 | 0.0010 | 0.341 |
| 58 | 5.56 | 0.1590 | 0.5028 | 1.0171 | 0.0003 | 0.316 |
| 59 | 5.63 | 0.0908 | 0.2750 | 0.5528 | 0.0037 | 0.571 |
| 60 | 5.72 | 0.1280 | 0.4168 | 0.8488 | 0.0021 | 0.380 |
| 61 | 5.84 | 0.1095 | 0.3386 | 0.6832 | 0.0016 | 0.468 |
| 62 | 5.96 | 0.1546 | 0.4959 | 1.0054 | 0.0037 | 0.319 |
| 63 | 6.03 | 0.0846 | 0.2644 | 0.5340 | 0.0081 | 0.584 |
| 64 | 6.19 | 0.2031 | 0.6216 | 1.2541 | 0.0003 | 0.256 |
| 65 | 6.21 | 0.2094 | 0.6456 | 1.3028 | 0.0020 | 0.246 |
| 66 | 6.27 | 0.1241 | 0.3888 | 0.7863 | 0.0002 | 0.409 |
| 67 | 6.33 | 0.1130 | 0.3744 | 0.7645 | 0.0009 | 0.424 |
| 68 | 6.50 | 0.1779 | 0.5536 | 1.1219 | 0.0019 | 0.286 |
| 69 | 6.62 | 0.1201 | 0.4010 | 0.8214 | 0.0022 | 0.395 |
| 70 | 6.68 | 0.1497 | 0.4433 | 0.8918 | 0.0008 | 0.358 |
| 71 | 6.91 | 0.1724 | 0.5278 | 1.0657 | 0.0012 | 0.301 |
| 72 | 7.14 | 0.1639 | 0.5179 | 1.0528 | 0.0006 | 0.307 |
| 73 | 7.28 | 0.1051 | 0.3406 | 0.6974 | 0.0014 | 0.465 |
| 74 | 7.37 | 0.1806 | 0.5380 | 1.0848 | 0.0006 | 0.295 |
| 75 | 7.43 | 0.1707 | 0.5078 | 1.0217 | 0.0053 | 0.310 |
| 76 | 7.55 | 0.1455 | 0.4363 | 0.8798 | 0.0082 | 0.358 |
| 77 | 7.64 | 0.1773 | 0.5256 | 1.0564 | 0.0000 | 0.303 |
| 78 | 7.82 | 0.1982 | 0.6094 | 1.2325 | 0.0010 | 0.261 |
| 79 | 7.97 | 0.1494 | 0.4564 | 0.9247 | 0.0025 | 0.347 |
| 80 | 8.09 | 0.1988 | 0.5891 | 1.1856 | 0.0014 | 0.270 |
| 81 | 8.31 | 0.1842 | 0.5410 | 1.0872 | 0.0007 | 0.294 |
| 82 | 8.35 | 0.2967 | 0.8504 | 1.6994 | 0.0021 | 0.187 |
| 83 | 8.63 | 0.1370 | 0.4151 | 0.8411 | 0.0006 | 0.383 |
| 84 | 8.86 | 0.1706 | 0.5123 | 1.0363 | 0.0010 | 0.310 |
| 85 | 8.89 | 0.1565 | 0.4844 | 0.9839 | 0.0002 | 0.328 |
| 86 | 9.04 | 0.1336 | 0.4004 | 0.8092 | 0.0004 | 0.397 |
| 87 | 9.14 | 0.1413 | 0.4315 | 0.8753 | 0.0004 | 0.368 |
| 88 | 9.35 | 0.1906 | 0.5761 | 1.1623 | 0.0010 | 0.276 |
| 89 | 9.67 | 0.1900 | 0.5445 | 1.0903 | 0.0004 | 0.292 |
| 90 | 9.87 | 0.2746 | 0.8089 | 1.6226 | 0.0009 | 0.197 |
| 91 | 9.98 | 0.1933 | 0.5418 | 1.0813 | 0.0092 | 0.289 |
| 92 | 10.42 | 0.2084 | 0.6017 | 1.2078 | 0.0013 | 0.264 |
| 93 | 10.45 | 0.1995 | 0.5742 | 1.1521 | 0.0018 | 0.276 |
| 94 | 10.67 | 0.2292 | 0.6741 | 1.3545 | 0.0004 | 0.236 |
| 95 | 10.81 | 0.1642 | 0.4703 | 0.9433 | 0.0083 | 0.333 |
| 96 | 11.03 | 0.2012 | 0.5522 | 1.0982 | 0.0009 | 0.288 |
| 97 | 11.15 | 0.1752 | 0.5118 | 1.0286 | 0.0005 | 0.311 |
| 98 | 11.23 | 0.1780 | 0.5183 | 1.0418 | 0.0000 | 0.307 |
| 99 | 11.29 | 0.2155 | 0.6011 | 1.2020 | 0.0010 | 0.264 |
| 100 | 11.48 | 0.2134 | 0.6028 | 1.2056 | 0.0006 | 0.264 |
| 101 | 11.56 | 0.2301 | 0.6284 | 1.2496 | 0.0021 | 0.252 |
| 102 | 11.73 | 0.2362 | 0.6059 | 1.1944 | 0.0007 | 0.262 |
| 103 | 11.93 | 0.1622 | 0.4592 | 0.9179 | 0.0000 | 0.347 |
| 104 | 12.28 | 0.2577 | 0.6626 | 1.3066 | 0.0009 | 0.240 |
| 105 | 12.35 | 0.2350 | 0.6391 | 1.2691 | 0.0031 | 0.248 |
| 106 | 12.49 | 0.2419 | 0.6124 | 1.2031 | 0.0030 | 0.259 |
| 107 | 12.69 | 0.2602 | 0.6754 | 1.3313 | 0.0007 | 0.235 |
| 108 | 12.86 | 0.2250 | 0.5964 | 1.1807 | 0.0018 | 0.266 |
| 109 | 12.92 | 0.2181 | 0.5361 | 1.0494 | 0.0018 | 0.296 |
| 110 | 13.10 | 0.2305 | 0.5791 | 1.1358 | 0.0000 | 0.275 |
| 111 | 13.17 | 0.3120 | 0.7843 | 1.5399 | 0.0003 | 0.203 |
| 112 | 13.41 | 0.2788 | 0.6937 | 1.3604 | 0.0031 | 0.228 |
| 113 | 13.67 | 0.4042 | 1.1153 | 2.2164 | 0.0016 | 0.143 |
| 114 | 13.84 | 0.3598 | 0.9032 | 1.7706 | 0.0013 | 0.176 |
| 115 | 13.91 | 0.2286 | 0.5448 | 1.0598 | 0.0006 | 0.292 |
| 116 | 14.04 | 0.2421 | 0.5799 | 1.1290 | 0.0006 | 0.274 |
| 117 | 14.33 | 0.2602 | 0.6080 | 1.1768 | 0.0018 | 0.261 |
| 118 | 14.44 | 0.2655 | 0.6460 | 1.2584 | 0.0004 | 0.246 |
| 119 | 14.65 | 0.6922 | 1.7182 | 3.3498 | 0.0041 | 0.0924 |
| 120 | 14.91 | 0.2604 | 0.6531 | 1.2778 | 0.0009 | 0.243 |
| 121 | 15.35 | 0.3095 | 0.7086 | 1.3651 | 0.0001 | 0.225 |
| 122 | 15.87 | 0.2194 | 0.4996 | 0.9610 | 0.0100 | 0.312 |
| 123 | 16.23 | 0.3064 | 0.6529 | 1.2428 | 0.0181 | 0.237 |
| 124 | 16.35 | 0.4568 | 0.9073 | 1.7043 | 0.0022 | 0.175 |
| 125 | 16.46 | 0.3116 | 0.6427 | 1.2143 | 0.0000 | 0.248 |
| 126 | 17.69 | 0.4829 | 0.8837 | 1.6283 | 0.0000 | 0.180 |

Over the whole mesh at 300 K, with the branches numbered by frequency and the means weighted by heat capacity:

| Branch | Mean THz | Heat capacity (kJ/(m³ K)) | Mean speed (km/s) | Mean width (THz) | Particle conductivity (mW/(m K)) |
| --- | --- | --- | --- | --- | --- |
| 1 | 0.37 | 10.8 | 1.444 | overdamped | 2.5 |
| 2 | 0.65 | 16.3 | 0.817 | overdamped | 2.9 |
| 3 | 0.86 | 16.2 | 0.859 | 0.6762 | 1.6 |
| 4 | 1.04 | 16.4 | 0.728 | 0.8436 | 1.0 |
| 5 | 1.20 | 16.4 | 0.578 | 0.6193 | 0.8 |
| 6 | 1.33 | 16.4 | 0.547 | 0.5771 | 1.0 |
| 7 | 1.46 | 16.3 | 0.454 | 0.5394 | 0.7 |
| 8 | 1.55 | 16.3 | 0.441 | 0.4330 | 0.9 |
| 9 | 1.64 | 16.3 | 0.293 | 0.4431 | 0.3 |
| 10 | 1.73 | 16.3 | 0.334 | 0.3895 | 0.4 |
| 11 | 1.81 | 16.3 | 0.361 | 0.3365 | 0.5 |
| 12 | 1.88 | 16.3 | 0.361 | 0.3115 | 0.6 |
| 13 | 1.94 | 16.3 | 0.275 | 0.3315 | 0.3 |
| 14 | 1.99 | 16.3 | 0.251 | 0.2897 | 0.3 |
| 15 | 2.04 | 16.3 | 0.283 | 0.2252 | 0.5 |
| 16 | 2.10 | 16.3 | 0.309 | 0.3077 | 0.4 |
| 17 | 2.16 | 16.3 | 0.287 | 0.3649 | 0.3 |
| 18 | 2.23 | 16.3 | 0.271 | 0.3941 | 0.2 |
| 19 | 2.30 | 16.2 | 0.298 | 0.3766 | 0.3 |
| 20 | 2.37 | 16.2 | 0.380 | 0.3651 | 0.6 |
| 21 | 2.42 | 16.2 | 0.283 | 0.4424 | 0.2 |
| 22 | 2.50 | 16.2 | 0.231 | 0.3661 | 0.2 |
| 23 | 2.57 | 16.2 | 0.314 | 0.4072 | 0.3 |
| 24 | 2.64 | 16.2 | 0.263 | 0.4266 | 0.2 |
| 25 | 2.71 | 16.2 | 0.240 | 0.4526 | 0.2 |
| 26 | 2.78 | 16.2 | 0.323 | 0.4878 | 0.3 |
| 27 | 2.84 | 16.1 | 0.323 | 0.5602 | 0.2 |
| 28 | 2.93 | 16.1 | 0.260 | 0.4368 | 0.2 |
| 29 | 3.02 | 16.1 | 0.464 | 0.6307 | 0.6 |
| 30 | 3.12 | 16.1 | 0.345 | 0.7036 | 0.2 |
| 31 | 3.23 | 16.1 | 0.367 | 0.4850 | 0.3 |
| 32 | 3.32 | 16.0 | 0.326 | 0.5367 | 0.3 |
| 33 | 3.40 | 16.0 | 0.404 | 0.5849 | 0.3 |
| 34 | 3.47 | 16.0 | 0.436 | 0.5529 | 0.4 |
| 35 | 3.59 | 16.0 | 0.542 | 0.7509 | 0.8 |
| 36 | 3.70 | 16.0 | 0.518 | 0.6648 | 0.7 |
| 37 | 3.79 | 15.9 | 0.590 | 0.6913 | 0.7 |
| 38 | 3.91 | 15.9 | 0.464 | 0.7714 | 0.4 |
| 39 | 4.00 | 15.9 | 0.417 | 0.7432 | 0.3 |
| 40 | 4.09 | 15.8 | 0.426 | 0.7692 | 0.3 |
| 41 | 4.17 | 15.8 | 0.356 | 0.5663 | 0.3 |
| 42 | 4.26 | 15.8 | 0.367 | 0.6736 | 0.2 |
| 43 | 4.34 | 15.8 | 0.331 | 0.6696 | 0.2 |
| 44 | 4.42 | 15.8 | 0.288 | 0.6878 | 0.2 |
| 45 | 4.52 | 15.7 | 0.302 | 0.5147 | 0.2 |
| 46 | 4.59 | 15.7 | 0.271 | 0.4706 | 0.2 |
| 47 | 4.67 | 15.7 | 0.268 | 0.4600 | 0.2 |
| 48 | 4.74 | 15.7 | 0.207 | 0.4926 | 0.1 |
| 49 | 4.80 | 15.6 | 0.264 | 0.5091 | 0.2 |
| 50 | 4.87 | 15.6 | 0.352 | 0.5012 | 0.3 |
| 51 | 4.93 | 15.6 | 0.332 | 0.5689 | 0.2 |
| 52 | 5.01 | 15.6 | 0.372 | 0.5249 | 0.3 |
| 53 | 5.14 | 15.5 | 0.293 | 0.4710 | 0.2 |
| 54 | 5.24 | 15.5 | 0.233 | 0.3862 | 0.2 |
| 55 | 5.32 | 15.5 | 0.196 | 0.4259 | 0.1 |
| 56 | 5.40 | 15.4 | 0.287 | 0.4679 | 0.2 |
| 57 | 5.48 | 15.4 | 0.291 | 0.4387 | 0.2 |
| 58 | 5.58 | 15.4 | 0.331 | 0.4708 | 0.2 |
| 59 | 5.67 | 15.3 | 0.233 | 0.4163 | 0.1 |
| 60 | 5.74 | 15.3 | 0.326 | 0.4603 | 0.3 |
| 61 | 5.84 | 15.3 | 0.259 | 0.4164 | 0.2 |
| 62 | 5.93 | 15.2 | 0.286 | 0.4395 | 0.2 |
| 63 | 6.02 | 15.2 | 0.280 | 0.4458 | 0.2 |
| 64 | 6.12 | 15.2 | 0.323 | 0.4600 | 0.3 |
| 65 | 6.22 | 15.1 | 0.335 | 0.5096 | 0.2 |
| 66 | 6.31 | 15.1 | 0.358 | 0.5223 | 0.3 |
| 67 | 6.45 | 15.0 | 0.311 | 0.5493 | 0.2 |
| 68 | 6.54 | 15.0 | 0.273 | 0.5208 | 0.1 |
| 69 | 6.65 | 15.0 | 0.255 | 0.4999 | 0.1 |
| 70 | 6.78 | 14.9 | 0.322 | 0.5531 | 0.2 |
| 71 | 6.93 | 14.8 | 0.219 | 0.5227 | 0.1 |
| 72 | 7.07 | 14.8 | 0.300 | 0.5122 | 0.2 |
| 73 | 7.20 | 14.7 | 0.443 | 0.4964 | 0.4 |
| 74 | 7.33 | 14.7 | 0.354 | 0.4954 | 0.3 |
| 75 | 7.45 | 14.6 | 0.262 | 0.4987 | 0.2 |
| 76 | 7.55 | 14.6 | 0.314 | 0.4887 | 0.3 |
| 77 | 7.71 | 14.5 | 0.295 | 0.5080 | 0.2 |
| 78 | 7.81 | 14.4 | 0.273 | 0.5751 | 0.1 |
| 79 | 7.95 | 14.4 | 0.357 | 0.5753 | 0.3 |
| 80 | 8.08 | 14.3 | 0.342 | 0.6024 | 0.2 |
| 81 | 8.21 | 14.3 | 0.360 | 0.7919 | 0.2 |
| 82 | 8.40 | 14.2 | 0.345 | 0.5756 | 0.3 |
| 83 | 8.60 | 14.1 | 0.301 | 0.4540 | 0.2 |
| 84 | 8.85 | 13.9 | 0.219 | 0.4884 | 0.1 |
| 85 | 8.97 | 13.9 | 0.279 | 0.5200 | 0.1 |
| 86 | 9.12 | 13.8 | 0.359 | 0.3949 | 0.3 |
| 87 | 9.34 | 13.7 | 0.408 | 0.4671 | 0.4 |
| 88 | 9.49 | 13.6 | 0.465 | 0.4818 | 0.5 |
| 89 | 9.65 | 13.5 | 0.395 | 0.5717 | 0.3 |
| 90 | 9.82 | 13.4 | 0.314 | 0.6170 | 0.2 |
| 91 | 9.96 | 13.3 | 0.344 | 0.5647 | 0.2 |
| 92 | 10.19 | 13.2 | 0.548 | 0.5425 | 0.6 |
| 93 | 10.35 | 13.1 | 0.414 | 0.5342 | 0.3 |
| 94 | 10.50 | 13.1 | 0.356 | 0.5701 | 0.2 |
| 95 | 10.76 | 12.9 | 0.342 | 0.5111 | 0.2 |
| 96 | 10.90 | 12.8 | 0.375 | 0.4980 | 0.3 |
| 97 | 11.04 | 12.7 | 0.388 | 0.5412 | 0.3 |
| 98 | 11.28 | 12.6 | 0.206 | 0.5660 | 0.1 |
| 99 | 11.36 | 12.6 | 0.178 | 0.5800 | 0.1 |
| 100 | 11.49 | 12.5 | 0.243 | 0.5959 | 0.1 |
| 101 | 11.58 | 12.4 | 0.196 | 0.5882 | 0.1 |
| 102 | 11.76 | 12.3 | 0.248 | 0.6110 | 0.1 |
| 103 | 11.88 | 12.3 | 0.224 | 0.5601 | 0.1 |
| 104 | 12.23 | 12.1 | 0.217 | 0.6804 | 0.1 |
| 105 | 12.33 | 12.0 | 0.198 | 0.6396 | 0.1 |
| 106 | 12.47 | 11.9 | 0.177 | 0.6568 | 0.0 |
| 107 | 12.61 | 11.8 | 0.242 | 0.6788 | 0.1 |
| 108 | 12.80 | 11.7 | 0.207 | 0.7038 | 0.0 |
| 109 | 12.89 | 11.7 | 0.177 | 0.6538 | 0.0 |
| 110 | 13.02 | 11.6 | 0.305 | 0.6770 | 0.1 |
| 111 | 13.25 | 11.4 | 0.370 | 0.6033 | 0.2 |
| 112 | 13.43 | 11.3 | 0.164 | 0.8449 | 0.0 |
| 113 | 13.63 | 11.2 | 0.333 | 0.7992 | 0.1 |
| 114 | 13.81 | 11.1 | 0.216 | 0.9688 | 0.0 |
| 115 | 14.00 | 11.0 | 0.261 | 0.6897 | 0.1 |
| 116 | 14.12 | 10.9 | 0.227 | 0.5632 | 0.1 |
| 117 | 14.38 | 10.8 | 0.349 | 1.0018 | 0.1 |
| 118 | 14.60 | 10.6 | 0.404 | 0.8808 | 0.2 |
| 119 | 14.72 | 10.6 | 0.272 | 0.8435 | 0.1 |
| 120 | 15.12 | 10.3 | 0.597 | 0.6460 | 0.4 |
| 121 | 15.66 | 10.0 | 0.850 | 0.7138 | 0.7 |
| 122 | 15.91 | 9.8 | 0.274 | 0.5465 | 0.1 |
| 123 | 16.24 | 9.6 | 0.216 | 0.5832 | 0.0 |
| 124 | 16.36 | 9.6 | 0.141 | 0.6063 | 0.0 |
| 125 | 16.81 | 9.3 | 0.929 | 0.9290 | 0.6 |
| 126 | 17.59 | 8.8 | 0.334 | 0.8330 | 0.1 |

The heat capacity comes to 1.80 MJ/(m³ K), and the last column to 0.0393 W/(m K). The mean mode moves at 0.35 km/s. Weighted by the particle conductivity, the median speed is 0.69 km/s, the median lifetime 0.35 ps and the median mean free path 0.23 nm.

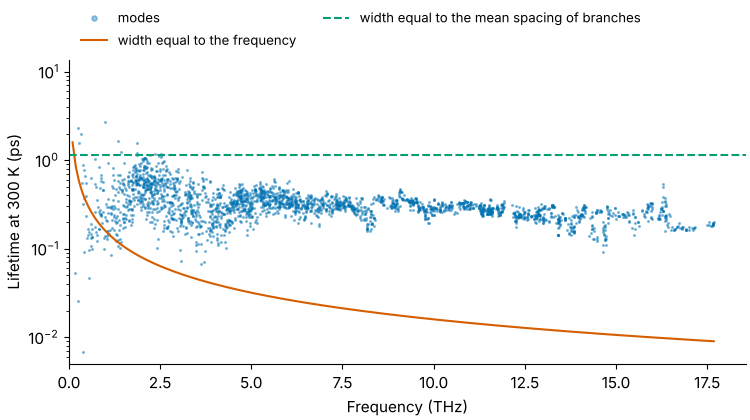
The lifetimes at 300 K of 2,500 modes of S14, picked at random from the mesh's distinct wave vectors. Modes below the dashed line overlap their neighbours, as do some above it where branches crowd. Below the solid line a mode would hardly oscillate, and 37 of those drawn lie there.

#### The conductivity

Conductivities are in W/(m K). x, y and z are the Cartesian axes in which the conventional cell's unit vectors are a = (1.000, −0.003, −0.001), b = (−0.303, 0.953, −0.007), c = (−0.116, −0.237, 0.965).

| T (K) | xx | yy | zz | yz | xz | xy | Mean as particles | Mean between branches | Mean in total | Width ÷ frequency, capped at 100%, mean by heat capacity |
| --- | --- | --- | --- | --- | --- | --- | --- | --- | --- | --- |
| 50 | 0.388 | 0.138 | 0.185 | 0.004 | −0.005 | 0.009 | 0.123 | 0.114 | 0.237 | 4.9% |
| 100 | 0.529 | 0.226 | 0.234 | 0.001 | −0.004 | 0.011 | 0.085 | 0.245 | 0.330 | 6.6% |
| 150 | 0.606 | 0.289 | 0.273 | −0.002 | −0.003 | 0.010 | 0.066 | 0.323 | 0.390 | 8.3% |
| 200 | 0.644 | 0.331 | 0.303 | −0.003 | −0.002 | 0.010 | 0.054 | 0.372 | 0.426 | 10.0% |
| 300 | 0.666 | 0.380 | 0.345 | −0.005 | −0.001 | 0.011 | 0.039 | 0.424 | 0.463 | 13.5% |
| 400 | 0.662 | 0.407 | 0.372 | −0.005 | −0.001 | 0.012 | 0.031 | 0.450 | 0.481 | 17.0% |
| 500 | 0.651 | 0.424 | 0.392 | −0.005 | 0.000 | 0.012 | 0.025 | 0.464 | 0.489 | 20.5% |
| 600 | 0.638 | 0.436 | 0.406 | −0.005 | 0.001 | 0.013 | 0.021 | 0.472 | 0.494 | 23.8% |
| 750 | 0.618 | 0.447 | 0.422 | −0.004 | 0.001 | 0.013 | 0.017 | 0.479 | 0.496 | 28.6% |
| 900 | 0.599 | 0.454 | 0.433 | −0.002 | 0.002 | 0.013 | 0.014 | 0.481 | 0.495 | 33.2% |

At 300 K the principal values are 0.344, 0.380 and 0.666, and the terms between branches give 92% of the mean. From 300 to 600 K the mean goes as T to the power 0.09, where particles with a classical heat capacity would give −1. The value at 50 K hangs on few modes, and is the least sure.

With the heat capacity C, the mean conductivity gives the diffusivity κ/C, which sets how fast a change of temperature spreads, and the effusivity √(κC), which sets how much heat a surface takes up.

| T (K) | κ (W/(m K)) | C (MJ/(m³ K)) | Diffusivity (mm²/s) | Effusivity (W √s/(m² K)) |
| --- | --- | --- | --- | --- |
| 100 | 0.330 | 1.02 | 0.323 | 580 |
| 300 | 0.463 | 1.80 | 0.257 | 910 |
| 600 | 0.494 | 1.99 | 0.248 | 990 |

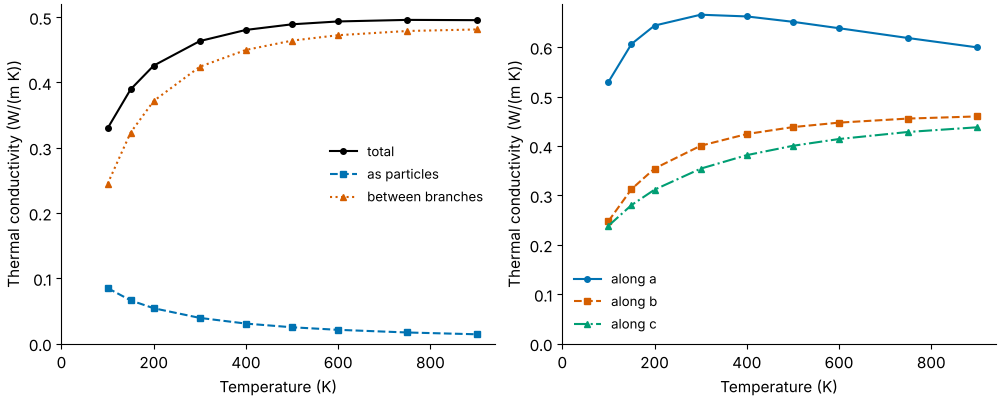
The lattice's thermal conductivity of S14, from the first run (on a mesh, with Lorentzian lines), as the mean over directions with its two parts (left), and in total along the conventional cell's axes (right).

#### Which phonons carry it

| Frequency (THz) | Particle conductivity at 300 K (mW/(m K)) |
| --- | --- |
| 0.00 to 0.88 | 6.4 |
| 0.88 to 1.77 | 5.6 |
| 1.77 to 2.65 | 4.8 |
| 2.65 to 3.54 | 3.1 |
| 3.54 to 4.42 | 3.8 |
| 4.42 to 5.31 | 2.1 |
| 5.31 to 6.19 | 1.9 |
| 6.19 to 7.08 | 1.3 |
| 7.08 to 7.96 | 1.8 |
| 7.96 to 8.85 | 1.0 |
| 8.85 to 9.73 | 1.6 |
| 9.73 to 10.62 | 1.5 |
| 10.62 to 11.50 | 0.9 |
| 11.50 to 12.38 | 0.4 |
| 12.38 to 13.27 | 0.5 |
| 13.27 to 14.15 | 0.4 |
| 14.15 to 15.04 | 0.5 |
| 15.04 to 15.92 | 1.1 |
| 15.92 to 16.81 | 0.3 |
| 16.81 to 17.69 | 0.5 |

| Mean free path up to (nm) | Share of the particle conductivity |
| --- | --- |
| 0.030 | 0.3% |
| 0.060 | 2.5% |
| 0.12 | 17.3% |
| 0.24 | 51.9% |
| 0.48 | 77.3% |
| 0.96 | 88.5% |
| 1.9 | 94.5% |
| 3.9 | 98.2% |

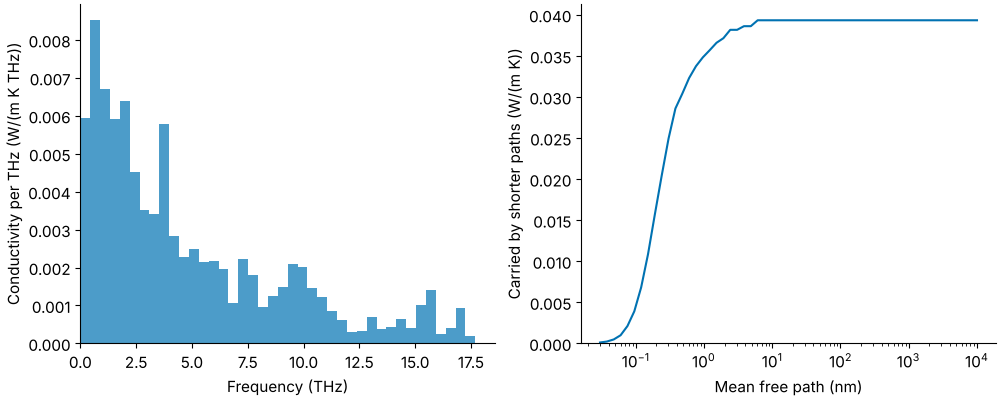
Which phonons of S14 carry the particle part of the conductivity at 300 K, by frequency (left) and accumulated over mean free path (right). Half of it comes from under 3.5 THz, and half from paths shorter than 0.23 nm.

Walls a distance L apart add a rate of about v/L to each mode. This is the mean conductivity with them, taking the terms between branches as unchanged, beside that of an isotopically pure crystal.

| T (K) | Large crystal | L = 10 nm | L = 30 nm | L = 100 nm | L = 1,000 nm | No isotopes |
| --- | --- | --- | --- | --- | --- | --- |
| 100 | 0.330 | 0.319 | 0.325 | 0.328 | 0.330 | 0.330 |
| 300 | 0.463 | 0.462 | 0.463 | 0.463 | 0.463 | 0.464 |
| 600 | 0.494 | 0.493 | 0.493 | 0.493 | 0.494 | 0.494 |

#### Convergence

At 300 K, as means over directions in W/(m K):

| Run | Wave vectors | Range of the constants (Å) | As particles | Between branches | Total |
| --- | --- | --- | --- | --- | --- |
| Main | 108 | 6.10 | 0.039 | 0.424 | 0.463 |
| Coarser mesh | 50 | 6.10 | 0.042 | 0.411 | 0.453 |
| Coarser mesh and shorter range | 50 | 5.00 | 0.043 | 0.412 | 0.455 |

The runs' differences give an error bar on the mean at 300 K. Where the finer mesh gives more, what a mesh misses is taken to go as its spacing.

| Source | Arithmetic | Change (W/(m K)) |
| --- | --- | --- |
| Mesh, carried on to an endless one | (0.463 − 0.453)/(∛(108/50) − 1) | 0.034 |
| Range of the constants | 0.455 − 0.453 | 0.002 |

The root of the sum of their squares is 0.034 W/(m K).

A finite mesh misses the longest sound waves, and relaxation times treat collisions that keep the crystal momentum as if they resisted the flow. Both tend to make the value too low, and leaving out four-phonon scattering and defects makes it too high.

### The polymorph's values

At 300 K the mean is 0.46 ± 0.03 W/(m K). That bar is the mean's alone, and covers the mesh and the range of the third-order constants, but those constants weren't tested against DFT for S14. It doesn't cover the harmonic supercell's size, four-phonon scattering, the shift of frequencies with temperature or defects, which may matter more.

At 300 K S14 conducts 0.666, 0.400 and 0.354 W/(m K) along its conventional axes a, b and c. Half of its particle part comes from mean free paths under 0.23 nm, and grains of 30 nm would bring the mean down to 0.463 W/(m K).

In S14 the modes' widths at 300 K average 14% of their frequencies, counting none as over 100%, and modes wider than their frequency hold 1.4% of the heat capacity. The theory takes the widths to be small, so the value is far rougher than its bar. For these phonons DFT's structure of S14 was relaxed afresh in PET-MAD, which changed it by 1.5% in volume and up to 0.73 Å in an atom's place. The phonons are those of the result, which can differ from the search's structure too. With the force constants interpolated between the supercell's own wave vectors, S14 has imaginary modes down to 0.59i THz, which are left out of any sum that meets them. At q = (1/2, 1/2, 0) in the conventional cell's reciprocal axes, interpolation gives 0.59i THz, and a supercell that holds that wave vector gives 0.60i THz. So the structure may distort when cold, and values that hang on the lowest modes are unsure. In S14 47% of the rms force at 600 K isn't harmonic, so its values at that temperature and above are rough. No separate long-range electric term is added to the phonons, so the splitting of longitudinal from transverse optical modes is missing at Γ and rough near it. The values are for a perfect crystal, and assume that the phase survives at each temperature.

The terms between branches here have Lorentzian lines, which overstate the pairs of modes that lie far apart in frequency. A rough test took the modes as damped oscillators instead, with 16 wave vectors, a small supercell and the widths found before. At 300 K it lowers the mean conductivity of S14 by 12%, or 16% in the worst direction. So the values with Lorentzians are probably too high by about that much, which their bars don't cover.

These values are the first run's, whose Lorentzian lines overstate the terms between branches. Those of the later run, with no mesh and with damped oscillators, replace them.

## Powder patterns and thermal motion of polymorph S14

DFT here is VASP in r²SCAN+rVV10.

The potential here is PET-MAD (pet-mad-s v1.6.0), an open one that learned r²SCAN and covers these elements. It has no spin–orbit coupling, and no bar covers that. Po is given a mass of 208.98, and the heat and damage of radioactive decay are left out.

A powder pattern is how a laboratory would recognise the phase. The lines' places follow from the cell by Bragg's law, λ = 2d sin θ, and their strengths from the structure factor F = Σ f·exp(−2π² g·U·g)·exp(2πi g·r), summed over the atoms. Here g is the reciprocal vector of length 1/d, r an atom's place, U its tensor of mean square displacements, and f its scattering strength. For X-rays f starts at the atomic number and falls with sin θ/λ, and for neutrons it's a fixed length, which doesn't grow with the atomic number. Both come from standard tables for neutral, natural atoms. The wavelength is set to λ = 1.5406 Å (copper Kα₁) throughout.

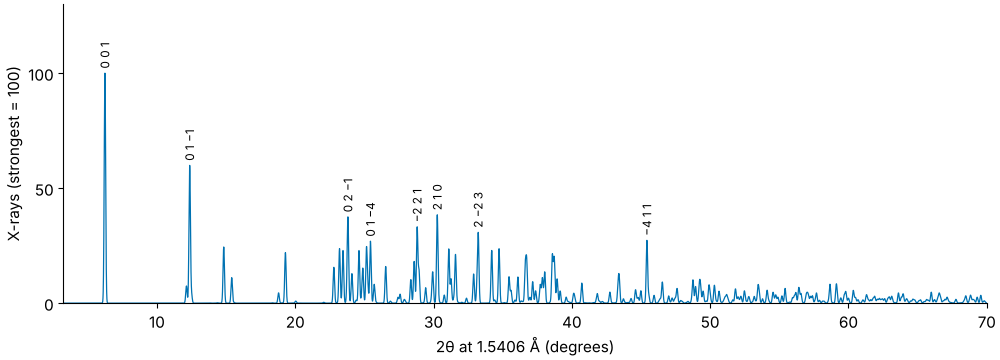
The calculated powder pattern of S14, for X-rays. Lines are given a full width of 0.12°, and some strong peaks are labelled, in the conventional cell of S14, by the reflection that adds the most at their top.

### Polymorph S14

DFT's static cell, in P1, has a = 7.901, b = 7.920 and c = 14.380 Å, with α = 100.6°, β = 96.7° and γ = 107.7°. The thermal strain comes from PET-MAD's phonons in twelve strained cells. To first order it is the elastic compliance times Σ E·γ/V, where E is a mode's energy with its zero-point part, γ its Grüneisen tensor and V the volume. At 300 K that gives 1.16%, −0.90% and 1.57% along a, b and c. The cell then has a = 7.992, b = 7.850 and c = 14.609 Å, with α = 99.8°, β = 96.8° and γ = 107.9°, which is 2.0% larger in volume. The fractional coordinates are left as DFT's.

#### Thermal motion

An atom of mass m has U = Σ E·e·e*/(m·ω²), averaged over the mesh's wave vectors and summed over the branches, where E is a mode's energy with its zero-point part and e the atom's part of its eigenvector. These come from PET-MAD's harmonic phonons, on a mesh of 10×10×4. A finite mesh misses a little of the longest waves' motion. At 300 K the distinct sites have the following, in Å², with B = 8π²U for the mean.

| Element and Wyckoff letter | x | y | z | Least U | Middle | Greatest | Mean U | B |
| --- | --- | --- | --- | --- | --- | --- | --- | --- |
| F a | 0.6339 | 0.8750 | 0.1139 | 0.0119 | 0.0135 | 0.0161 | 0.0138 | 1.09 |
| F a | 0.9394 | 0.9105 | 0.2894 | 0.0064 | 0.0140 | 0.0274 | 0.0159 | 1.26 |
| F a | 0.7808 | 0.9865 | 0.6250 | 0.0097 | 0.0184 | 0.0290 | 0.0190 | 1.50 |
| F a | 0.7100 | 0.9579 | 0.4030 | 0.0101 | 0.0174 | 0.0326 | 0.0200 | 1.58 |
| F a | 0.6299 | 0.5671 | 0.3954 | 0.0087 | 0.0203 | 0.0261 | 0.0184 | 1.45 |
| F a | 0.2599 | 0.0213 | 0.4333 | 0.0121 | 0.0143 | 0.0310 | 0.0191 | 1.51 |
| F a | 0.1568 | 0.2307 | 0.3354 | 0.0088 | 0.0165 | 0.0189 | 0.0148 | 1.17 |
| F a | 0.8776 | 0.9894 | 0.0163 | 0.0079 | 0.0163 | 0.0219 | 0.0154 | 1.21 |
| F a | 0.9558 | 0.8520 | 0.4670 | 0.0083 | 0.0161 | 0.0485 | 0.0243 | 1.92 |
| F a | 0.6210 | 0.6947 | 0.2465 | 0.0095 | 0.0170 | 0.0190 | 0.0151 | 1.20 |
| F a | 0.3220 | 0.4995 | 0.2769 | 0.0082 | 0.0133 | 0.0252 | 0.0155 | 1.23 |
| F a | 0.8368 | 0.2373 | 0.3422 | 0.0099 | 0.0123 | 0.0160 | 0.0127 | 1.00 |
| F a | 0.1021 | 0.8831 | 0.1426 | 0.0149 | 0.0177 | 0.0410 | 0.0245 | 1.94 |
| F a | 0.9155 | 0.1321 | 0.1928 | 0.0094 | 0.0113 | 0.0206 | 0.0138 | 1.09 |
| F a | 0.2858 | 0.9758 | 0.6232 | 0.0106 | 0.0175 | 0.0281 | 0.0188 | 1.48 |
| F a | 0.4283 | 0.9045 | 0.2545 | 0.0061 | 0.0168 | 0.0438 | 0.0222 | 1.75 |
| F a | 0.1051 | 0.5282 | 0.4237 | 0.0102 | 0.0168 | 0.0293 | 0.0188 | 1.48 |
| F a | 0.6178 | 0.1732 | 0.1869 | 0.0105 | 0.0122 | 0.0179 | 0.0135 | 1.07 |
| F a | 0.4686 | 0.2211 | 0.3332 | 0.0103 | 0.0115 | 0.0193 | 0.0137 | 1.08 |
| F a | 0.3744 | 0.9777 | 0.0368 | 0.0078 | 0.0153 | 0.0193 | 0.0142 | 1.12 |
| F a | 0.4388 | 0.8116 | 0.4545 | 0.0079 | 0.0186 | 0.0802 | 0.0356 | 2.81 |
| F a | 0.8227 | 0.4968 | 0.2683 | 0.0075 | 0.0127 | 0.0225 | 0.0143 | 1.13 |
| F a | 0.2877 | 0.1862 | 0.1818 | 0.0107 | 0.0130 | 0.0157 | 0.0131 | 1.04 |
| F a | 0.1448 | 0.7277 | 0.3124 | 0.0126 | 0.0169 | 0.0515 | 0.0270 | 2.13 |
| Zr a | 0.7714 | 0.8467 | 0.7588 | 0.0071 | 0.0144 | 0.0265 | 0.0160 | 1.26 |
| Zr a | 0.5410 | 0.4137 | 0.2474 | 0.0064 | 0.0082 | 0.0099 | 0.0081 | 0.64 |
| Zr a | 0.7084 | 0.9760 | 0.2586 | 0.0053 | 0.0097 | 0.0138 | 0.0096 | 0.76 |
| Zr a | 0.6950 | 0.7935 | 0.5035 | 0.0067 | 0.0079 | 0.0188 | 0.0111 | 0.88 |
| Zr a | 0.6502 | 0.0755 | 0.0232 | 0.0067 | 0.0130 | 0.0427 | 0.0208 | 1.64 |
| Zr a | 0.2711 | 0.8514 | 0.7558 | 0.0081 | 0.0153 | 0.0259 | 0.0164 | 1.30 |
| Zr a | 0.0430 | 0.4052 | 0.2742 | 0.0051 | 0.0089 | 0.0172 | 0.0104 | 0.82 |
| Zr a | 0.2159 | 0.9960 | 0.2824 | 0.0051 | 0.0092 | 0.0167 | 0.0103 | 0.81 |
| Zr a | 0.1925 | 0.7945 | 0.4966 | 0.0093 | 0.0112 | 0.0157 | 0.0121 | 0.95 |
| Zr a | 0.1556 | 0.0720 | 0.0243 | 0.0066 | 0.0112 | 0.0240 | 0.0139 | 1.10 |
| Po a | 0.5042 | 0.4053 | 0.0401 | 0.0099 | 0.0125 | 0.0139 | 0.0121 | 0.96 |
| Po a | 0.1268 | 0.1575 | 0.8226 | 0.0101 | 0.0136 | 0.0168 | 0.0135 | 1.07 |
| Po a | 0.4979 | 0.7043 | 0.8755 | 0.0097 | 0.0123 | 0.0507 | 0.0242 | 1.91 |
| Po a | 0.9089 | 0.5982 | 0.6132 | 0.0104 | 0.0132 | 0.0170 | 0.0135 | 1.07 |
| Po a | 0.0164 | 0.4149 | 0.0671 | 0.0106 | 0.0118 | 0.0159 | 0.0127 | 1.01 |
| Po a | 0.6299 | 0.1596 | 0.8226 | 0.0110 | 0.0139 | 0.0446 | 0.0232 | 1.83 |
| Po a | 0.0078 | 0.7042 | 0.8821 | 0.0095 | 0.0145 | 0.0201 | 0.0147 | 1.16 |
| Po a | 0.4174 | 0.5915 | 0.6138 | 0.0104 | 0.0142 | 0.0189 | 0.0145 | 1.15 |

| T (K) | Mean U of F | Mean U of Zr | Mean U of Po |
| --- | --- | --- | --- |
| 0 | 0.0041 | 0.0015 | 0.0013 |
| 100 | 0.0075 | 0.0046 | 0.0055 |
| 200 | 0.0126 | 0.0087 | 0.0108 |
| 300 | 0.0181 | 0.0129 | 0.0161 |
| 400 | 0.0237 | 0.0171 | 0.0214 |
| 600 | 0.0351 | 0.0256 | 0.0320 |
| 900 | 0.0524 | 0.0383 | 0.0480 |

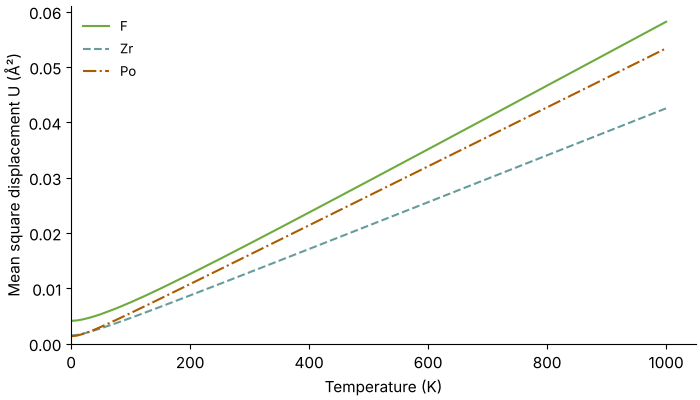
The harmonic mean square displacement along one direction in S14, averaged over directions and over each element's atoms. What remains at 0 K is zero-point motion.

#### The strongest X-ray line, worked through

For 0 0 1, d = 14.1519 Å, so 2θ = 6.24° and sin θ/λ = 0.0353 per Å. Each element's sum is over its atoms in the calculated cell of 42, and holds their phases and thermal factors.

| Element | f (electrons) | Sum, real part | Imaginary part |
| --- | --- | --- | --- |
| F | 8.91 | −4.734 | 14.075 |
| Zr | 39.40 | −0.324 | 2.262 |
| Po | 83.31 | 2.694 | −3.820 |

Adding f times each sum gives |F| = 198.7 electrons. The line's strength is |F|² times the number of equivalent reflections, 2, times the Lorentz and polarisation factor (1 + cos²2θ)/(sin²θ·cos θ) = 672.1.

#### Lines

From 2θ = 3.1° to 70°, 199 distinct reflections reach 1% of the strongest for X-rays. These are the 150 strongest. Reflections that overlap are listed apart.

| h k l | d (Å) | 2θ (°) | Equivalents | X-ray F (electrons) | X-ray strength (strongest = 100) |
| --- | --- | --- | --- | --- | --- |
| 0 0 1 | 14.1519 | 6.24 | 2 | 198.7 | 100.0 |
| 0 1 0 | 7.2886 | 12.13 | 2 | 106.0 | 7.5 |
| 0 1 −1 | 7.1498 | 12.37 | 2 | 305.7 | 59.6 |
| 0 0 2 | 7.0759 | 12.50 | 2 | 77.9 | 3.8 |
| 0 1 1 | 5.9684 | 14.83 | 2 | 235.2 | 24.4 |
| 0 1 −2 | 5.7462 | 15.41 | 2 | 164.5 | 11.0 |
| 0 0 3 | 4.7173 | 18.80 | 2 | 127.4 | 4.4 |
| 0 1 2 | 4.5977 | 19.29 | 2 | 292.2 | 22.0 |
| 2 −1 0 | 3.8985 | 22.79 | 2 | 292.6 | 15.6 |
| −2 1 1 | 3.8306 | 23.20 | 2 | 367.6 | 23.7 |
| 2 0 −1 | 3.7902 | 23.45 | 2 | 365.5 | 22.9 |
| 2 0 0 | 3.7394 | 23.78 | 2 | 275.4 | 12.6 |
| 0 2 −1 | 3.7325 | 23.82 | 2 | 407.2 | 27.5 |
| 2 −1 1 | 3.6903 | 24.10 | 2 | 278.7 | 12.6 |
| 0 1 3 | 3.6149 | 24.61 | 2 | 384.1 | 22.9 |
| 2 0 −2 | 3.5876 | 24.80 | 2 | 121.0 | 2.2 |
| 0 2 −2 | 3.5749 | 24.89 | 2 | 310.6 | 14.6 |
| 0 0 4 | 3.5380 | 25.15 | 2 | 396.9 | 23.3 |
| −2 1 2 | 3.5248 | 25.25 | 2 | 214.4 | 6.8 |
| 0 1 −4 | 3.4987 | 25.44 | 2 | 431.6 | 26.9 |
| 2 0 1 | 3.4626 | 25.71 | 2 | 239.5 | 8.1 |
| 0 2 1 | 3.3558 | 26.54 | 2 | 347.0 | 15.9 |
| 0 2 −3 | 3.2495 | 27.43 | 2 | 143.0 | 2.5 |
| 2 0 −3 | 3.2315 | 27.58 | 2 | 178.3 | 3.9 |
| 2 −2 1 | 3.1449 | 28.36 | 2 | 291.5 | 9.8 |
| −2 1 3 | 3.1187 | 28.60 | 2 | 400.8 | 18.1 |
| −2 2 1 | 3.0959 | 28.81 | 2 | 542.8 | 32.7 |
| 2 0 2 | 3.0820 | 28.95 | 2 | 356.1 | 13.9 |
| 2 1 −1 | 3.0328 | 29.43 | 2 | 251.5 | 6.7 |
| 0 2 2 | 2.9842 | 29.92 | 2 | 259.7 | 6.9 |
| 2 1 −2 | 2.9808 | 29.95 | 2 | 271.6 | 7.5 |
| 2 1 0 | 2.9504 | 30.27 | 2 | 615.6 | 37.9 |
| 2 −1 3 | 2.9030 | 30.77 | 2 | 190.8 | 3.5 |
| −2 2 2 | 2.8757 | 31.08 | 2 | 175.6 | 2.9 |
| 0 2 −4 | 2.8731 | 31.10 | 2 | 472.0 | 21.0 |
| 0 1 −5 | 2.8586 | 31.27 | 2 | 334.9 | 10.5 |
| 0 0 5 | 2.8304 | 31.59 | 2 | 478.4 | 20.9 |
| 2 1 1 | 2.7626 | 32.38 | 2 | 158.1 | 2.2 |
| −2 1 4 | 2.7204 | 32.90 | 2 | 381.4 | 12.1 |
| 2 0 3 | 2.7003 | 33.15 | 2 | 312.1 | 8.0 |
| 2 −2 3 | 2.6936 | 33.23 | 2 | 591.3 | 28.6 |
| 0 2 3 | 2.6192 | 34.21 | 2 | 542.4 | 22.6 |
| 2 1 −4 | 2.5806 | 34.73 | 2 | 563.4 | 23.6 |
| 2 −1 4 | 2.5298 | 35.45 | 2 | 399.6 | 11.3 |
| 0 2 −5 | 2.5192 | 35.61 | 2 | 257.7 | 4.7 |
| 0 3 −1 | 2.4873 | 36.08 | 2 | 252.7 | 4.4 |
| 2 0 −5 | 2.4856 | 36.11 | 2 | 324.6 | 7.2 |
| 2 −3 1 | 2.4512 | 36.63 | 2 | 485.9 | 15.6 |
| 2 −3 0 | 2.4448 | 36.73 | 2 | 518.8 | 17.7 |
| 0 3 0 | 2.4295 | 36.97 | 2 | 183.5 | 2.2 |
| 2 −2 4 | 2.4171 | 37.17 | 2 | 382.2 | 9.3 |
| 0 1 −6 | 2.4039 | 37.38 | 2 | 291.6 | 5.4 |
| 0 3 −3 | 2.3833 | 37.71 | 2 | 351.4 | 7.7 |
| −2 1 5 | 2.3741 | 37.87 | 2 | 405.9 | 10.1 |
| 2 0 4 | 2.3637 | 38.04 | 2 | 464.4 | 13.1 |
| 2 1 −5 | 2.3316 | 38.58 | 2 | 517.3 | 15.8 |
| −2 2 4 | 2.3308 | 38.60 | 2 | 283.7 | 4.7 |
| 2 2 −2 | 2.3246 | 38.70 | 2 | 467.8 | 12.8 |
| 2 2 −1 | 2.3219 | 38.75 | 2 | 389.9 | 8.9 |
| 0 3 1 | 2.3114 | 38.93 | 2 | 426.2 | 10.5 |
| 0 2 4 | 2.2988 | 39.16 | 2 | 301.1 | 5.2 |
| 2 1 3 | 2.2746 | 39.59 | 2 | 207.0 | 2.4 |
| 0 3 −4 | 2.2459 | 40.12 | 2 | 250.2 | 3.4 |
| −2 3 2 | 2.2416 | 40.20 | 2 | 190.0 | 1.9 |
| 0 2 −6 | 2.2141 | 40.72 | 2 | 402.3 | 8.5 |
| 0 3 2 | 2.1571 | 41.85 | 2 | 273.9 | 3.7 |
| 2 −3 4 | 2.1142 | 42.73 | 2 | 259.2 | 3.2 |
| 0 1 6 | 2.1124 | 42.77 | 2 | 201.7 | 1.9 |
| −2 1 6 | 2.0865 | 43.33 | 2 | 264.6 | 3.2 |
| −2 3 3 | 2.0858 | 43.35 | 2 | 252.2 | 2.9 |
| 0 3 −5 | 2.0833 | 43.40 | 2 | 332.8 | 5.0 |
| −2 2 5 | 2.0823 | 43.42 | 2 | 252.2 | 2.9 |
| 2 0 5 | 2.0814 | 43.44 | 2 | 271.2 | 3.3 |
| 0 1 −7 | 2.0686 | 43.73 | 2 | 201.6 | 1.8 |
| 2 1 4 | 2.0439 | 44.28 | 2 | 205.4 | 1.8 |
| 0 2 5 | 2.0300 | 44.60 | 2 | 364.9 | 5.7 |
| 0 0 7 | 2.0217 | 44.79 | 2 | 228.2 | 2.2 |
| 2 2 2 | 2.0134 | 44.99 | 2 | 354.3 | 5.2 |
| −4 1 1 | 1.9950 | 45.43 | 2 | 815.6 | 27.2 |
| 0 3 3 | 1.9895 | 45.56 | 2 | 283.7 | 3.3 |
| −4 1 2 | 1.9737 | 45.94 | 2 | 289.7 | 3.3 |
| 2 −3 5 | 1.9507 | 46.52 | 2 | 275.5 | 2.9 |
| 4 −2 0 | 1.9492 | 46.55 | 2 | 377.4 | 5.5 |
| 2 0 −7 | 1.9320 | 46.99 | 2 | 257.5 | 2.5 |
| −2 3 4 | 1.9221 | 47.25 | 2 | 238.3 | 2.1 |
| 2 −4 0 | 1.9085 | 47.61 | 2 | 372.0 | 5.1 |
| 0 4 −2 | 1.8663 | 48.76 | 2 | 354.1 | 4.4 |
| −2 2 6 | 1.8661 | 48.76 | 2 | 336.6 | 3.9 |
| 0 4 −1 | 1.8597 | 48.94 | 2 | 406.3 | 5.7 |
| −2 1 7 | 1.8507 | 49.19 | 2 | 331.0 | 3.7 |
| 2 0 6 | 1.8485 | 49.25 | 2 | 395.0 | 5.3 |
| 0 1 7 | 1.8466 | 49.31 | 2 | 357.8 | 4.3 |
| 2 1 5 | 1.8397 | 49.51 | 2 | 270.6 | 2.5 |
| 2 3 −1 | 1.8261 | 49.90 | 2 | 407.3 | 5.5 |
| 0 3 4 | 1.8246 | 49.94 | 2 | 245.5 | 2.0 |
| 0 4 0 | 1.8221 | 50.02 | 2 | 238.4 | 1.9 |
| 0 1 −8 | 1.8127 | 50.30 | 2 | 443.9 | 6.4 |
| 4 −3 0 | 1.8012 | 50.64 | 2 | 396.5 | 5.0 |
| 0 4 −4 | 1.7874 | 51.06 | 2 | 257.1 | 2.1 |
| −2 4 2 | 1.7824 | 51.21 | 2 | 246.4 | 1.9 |
| −4 2 4 | 1.7624 | 51.83 | 2 | 407.2 | 5.0 |
| 4 −2 3 | 1.7569 | 52.01 | 2 | 260.7 | 2.0 |
| −4 3 2 | 1.7510 | 52.20 | 2 | 260.2 | 2.0 |
| 4 −1 3 | 1.7425 | 52.47 | 2 | 413.4 | 5.0 |
| 4 1 −2 | 1.7205 | 53.20 | 2 | 251.5 | 1.8 |
| 0 4 −5 | 1.7127 | 53.46 | 2 | 447.0 | 5.6 |
| 4 0 −5 | 1.7102 | 53.54 | 2 | 373.5 | 3.9 |
| 4 1 −3 | 1.7031 | 53.78 | 2 | 256.3 | 1.8 |
| 2 −4 5 | 1.6934 | 54.12 | 2 | 440.3 | 5.3 |
| −2 2 7 | 1.6815 | 54.53 | 2 | 262.2 | 1.9 |
| 4 1 0 | 1.6808 | 54.55 | 2 | 318.7 | 2.7 |
| 4 −3 3 | 1.6754 | 54.74 | 2 | 349.1 | 3.3 |
| 0 3 5 | 1.6711 | 54.90 | 2 | 308.5 | 2.5 |
| 2 1 6 | 1.6631 | 55.18 | 2 | 264.7 | 1.8 |
| −2 1 8 | 1.6570 | 55.41 | 2 | 343.6 | 3.1 |
| 2 0 7 | 1.6565 | 55.42 | 2 | 316.2 | 2.6 |
| 2 −3 7 | 1.6420 | 55.95 | 2 | 299.6 | 2.3 |
| 0 1 8 | 1.6386 | 56.08 | 2 | 327.3 | 2.7 |
| 4 −1 4 | 1.6355 | 56.20 | 2 | 376.5 | 3.6 |
| 2 3 −6 | 1.6301 | 56.40 | 2 | 472.0 | 5.6 |
| 4 1 1 | 1.6286 | 56.45 | 2 | 278.3 | 1.9 |
| −4 1 6 | 1.6258 | 56.56 | 2 | 383.5 | 3.7 |
| 4 0 −6 | 1.6157 | 56.95 | 2 | 339.1 | 2.8 |
| −4 3 4 | 1.6137 | 57.02 | 2 | 331.9 | 2.7 |
| 0 1 −9 | 1.6117 | 57.10 | 2 | 313.3 | 2.4 |
| 0 3 −8 | 1.6078 | 57.25 | 2 | 337.9 | 2.8 |
| 4 1 −5 | 1.6043 | 57.39 | 2 | 362.8 | 3.2 |
| 2 2 −8 | 1.5968 | 57.69 | 2 | 298.7 | 2.1 |
| 4 −3 4 | 1.5967 | 57.69 | 2 | 297.4 | 2.1 |
| 2 −2 8 | 1.5726 | 58.66 | 2 | 436.9 | 4.4 |
| 4 −4 2 | 1.5725 | 58.66 | 2 | 294.1 | 2.0 |
| 4 1 2 | 1.5617 | 59.11 | 2 | 469.0 | 4.9 |
| 2 −5 2 | 1.5606 | 59.16 | 2 | 384.1 | 3.3 |
| −4 4 2 | 1.5479 | 59.69 | 2 | 373.3 | 3.1 |
| 2 1 −9 | 1.5450 | 59.81 | 2 | 391.8 | 3.4 |
| 0 3 6 | 1.5326 | 60.35 | 2 | 442.1 | 4.2 |
| 4 −3 5 | 1.5107 | 61.32 | 2 | 339.3 | 2.4 |
| 2 4 −3 | 1.5007 | 61.77 | 2 | 298.7 | 1.8 |
| −4 4 3 | 1.4982 | 61.88 | 2 | 351.9 | 2.5 |
| 2 4 −4 | 1.4824 | 62.62 | 2 | 308.1 | 1.9 |
| 4 2 0 | 1.4752 | 62.96 | 2 | 327.9 | 2.1 |
| 2 2 −9 | 1.4717 | 63.12 | 2 | 363.5 | 2.6 |
| −2 5 2 | 1.4615 | 63.61 | 2 | 429.1 | 3.5 |
| 4 2 −5 | 1.4543 | 63.97 | 2 | 342.8 | 2.2 |
| 2 4 1 | 1.4145 | 65.99 | 2 | 480.2 | 4.1 |
| −2 5 3 | 1.4037 | 66.56 | 2 | 413.9 | 3.0 |
| 4 −5 1 | 1.4020 | 66.66 | 2 | 354.2 | 2.2 |
| −2 4 6 | 1.3934 | 67.12 | 2 | 358.0 | 2.2 |
| 2 3 5 | 1.3637 | 68.78 | 2 | 348.3 | 2.0 |
| 4 −2 7 | 1.3548 | 69.30 | 2 | 387.0 | 2.4 |

### Limits

As a test, six supercells were drawn from the harmonic phonons' own distribution of displacements, with zero-point motion. This is the rms force that the harmonic constants miss in them, as a share of the whole, at the first of 100, 300 and 600 K where it passes 40%. A large share need not shift an element's mean frequency much.

| T (K) | All atoms of S14 | F | Zr | Po |
| --- | --- | --- | --- | --- |
| 600 | 47% | 47% | 49% | 41% |

Texture, absorption, anomalous scattering and diffuse scattering are left out. The peaks' angles have no error bar, since PET-MAD's relaxed structure is too far from DFT's for their lines to be compared. For these phonons DFT's structure of S14 was relaxed afresh in PET-MAD, which changed it by 1.5% in volume and up to 0.73 Å in an atom's place. Only the thermal motion and expansion come from the result, which can differ from the search's structure too. With the force constants interpolated between the supercell's own wave vectors, S14 has imaginary modes down to 0.59i THz, which are left out of any sum that meets them. At q = (1/2, 1/2, 0) in the conventional cell's reciprocal axes, interpolation gives 0.59i THz, and a supercell that holds that wave vector gives 0.60i THz. So the structure may distort when cold, and values that hang on the lowest modes are unsure. In S14 47% of the rms force at 600 K isn't harmonic, so its values at that temperature and above are rough. No separate long-range electric term is added to the phonons, so the splitting of longitudinal from transverse optical modes is missing at Γ and rough near it. No neutron scattering length is tabulated for Po in pymatgen, so there is no neutron pattern.

## Local structure and the atoms' vibrations of polymorph S14

The potential here is PET-MAD (pet-mad-s v1.6.0), an open one that learned r²SCAN and covers these elements. It has no spin–orbit coupling, and no bar covers that. Po is given a mass of 208.98, and the heat and damage of radioactive decay are left out.

Total scattering and X-ray absorption fine structure see distances between atoms, blurred by vibration. Neighbours tend to move together, so the blur is less than their separate motions would give. For two atoms joined by the unit vector d, the mean square relative displacement is σ² = d·U₁·d + d·U₂·d − 2⟨(d·u₁)(d·u₂)⟩, where U is an atom's own mean square displacement and the last term is summed over all the phonons with their phases.

### Polymorph S14

The phonons are PET-MAD's, from a supercell of 294 atoms and a mesh of 10×10×4 wave vectors. Distances are those of its static structure, with no thermal expansion.

#### Near contacts

Each row is a set of contacts that symmetry makes equal, in the first shell of its two elements. Two elements are listed if their shortest distance is within 1.25 times the larger of their nearest-neighbour distances. A shell ends at the widest gap in their distances that begins within 1.35 times the shortest. σ² is in Å². The last column is the share of the two atoms' separate motion at 300 K that their moving together removes.

| Pair | Length (Å) | In the primitive cell | σ² at 20 K | σ² at 100 K | σ² at 200 K | σ² at 300 K | σ² at 450 K | σ² at 600 K | Correlation |
| --- | --- | --- | --- | --- | --- | --- | --- | --- | --- |
| F–F | 2.353 | 1 | 0.0046 | 0.0051 | 0.0064 | 0.0082 | 0.0112 | 0.0144 | 76% |
| F–F | 2.384 | 1 | 0.0043 | 0.0045 | 0.0053 | 0.0064 | 0.0086 | 0.0109 | 70% |
| F–F | 2.385 | 1 | 0.0045 | 0.0047 | 0.0056 | 0.0070 | 0.0093 | 0.0119 | 79% |
| F–F | 2.388 | 1 | 0.0042 | 0.0043 | 0.0049 | 0.0059 | 0.0078 | 0.0099 | 71% |
| F–F | 2.399 | 1 | 0.0046 | 0.0049 | 0.0060 | 0.0076 | 0.0103 | 0.0133 | 72% |
| F–F | 2.420 | 1 | 0.0049 | 0.0056 | 0.0072 | 0.0092 | 0.0128 | 0.0165 | 88% |
| F–F | 2.464 | 1 | 0.0051 | 0.0057 | 0.0072 | 0.0094 | 0.0130 | 0.0168 | 69% |
| F–F | 2.465 | 1 | 0.0051 | 0.0054 | 0.0067 | 0.0086 | 0.0117 | 0.0151 | 68% |
| F–F | 2.479 | 1 | 0.0048 | 0.0051 | 0.0062 | 0.0078 | 0.0105 | 0.0135 | 68% |
| F–F | 2.479 | 1 | 0.0052 | 0.0055 | 0.0067 | 0.0086 | 0.0118 | 0.0152 | 78% |
| F–F | 2.483 | 1 | 0.0051 | 0.0055 | 0.0068 | 0.0088 | 0.0121 | 0.0155 | 61% |
| F–F | 2.488 | 1 | 0.0051 | 0.0058 | 0.0075 | 0.0097 | 0.0135 | 0.0175 | 65% |
| F–F | 2.499 | 1 | 0.0053 | 0.0058 | 0.0074 | 0.0095 | 0.0132 | 0.0171 | 74% |
| F–F | 2.499 | 1 | 0.0054 | 0.0059 | 0.0076 | 0.0099 | 0.0137 | 0.0178 | 65% |
| F–F | 2.505 | 1 | 0.0051 | 0.0057 | 0.0073 | 0.0095 | 0.0131 | 0.0170 | 61% |
| F–F | 2.519 | 1 | 0.0054 | 0.0058 | 0.0074 | 0.0096 | 0.0133 | 0.0173 | 66% |
| F–F | 2.527 | 1 | 0.0055 | 0.0060 | 0.0077 | 0.0100 | 0.0139 | 0.0180 | 60% |
| F–F | 2.535 | 1 | 0.0054 | 0.0065 | 0.0090 | 0.0120 | 0.0169 | 0.0220 | 66% |
| F–F | 2.538 | 1 | 0.0056 | 0.0061 | 0.0080 | 0.0105 | 0.0146 | 0.0190 | 72% |
| F–F | 2.541 | 1 | 0.0056 | 0.0064 | 0.0084 | 0.0111 | 0.0155 | 0.0202 | 63% |
| F–F | 2.542 | 1 | 0.0056 | 0.0062 | 0.0079 | 0.0104 | 0.0145 | 0.0188 | 67% |
| F–F | 2.543 | 1 | 0.0053 | 0.0059 | 0.0076 | 0.0099 | 0.0138 | 0.0179 | 65% |
| F–F | 2.546 | 1 | 0.0055 | 0.0062 | 0.0082 | 0.0108 | 0.0152 | 0.0197 | 61% |
| F–F | 2.548 | 1 | 0.0055 | 0.0059 | 0.0075 | 0.0097 | 0.0135 | 0.0175 | 63% |
| F–F | 2.550 | 1 | 0.0052 | 0.0058 | 0.0075 | 0.0098 | 0.0137 | 0.0177 | 56% |
| F–F | 2.553 | 1 | 0.0056 | 0.0060 | 0.0077 | 0.0100 | 0.0139 | 0.0180 | 53% |
| F–F | 2.554 | 1 | 0.0051 | 0.0057 | 0.0073 | 0.0095 | 0.0132 | 0.0170 | 66% |
| F–F | 2.561 | 1 | 0.0055 | 0.0060 | 0.0078 | 0.0101 | 0.0141 | 0.0183 | 66% |
| F–F | 2.565 | 1 | 0.0060 | 0.0067 | 0.0090 | 0.0119 | 0.0167 | 0.0218 | 62% |
| F–F | 2.567 | 1 | 0.0058 | 0.0065 | 0.0086 | 0.0113 | 0.0159 | 0.0206 | 61% |
| F–F | 2.572 | 1 | 0.0052 | 0.0059 | 0.0076 | 0.0099 | 0.0138 | 0.0179 | 68% |
| F–F | 2.573 | 1 | 0.0054 | 0.0063 | 0.0086 | 0.0114 | 0.0160 | 0.0208 | 66% |
| F–F | 2.576 | 1 | 0.0055 | 0.0063 | 0.0085 | 0.0113 | 0.0158 | 0.0206 | 59% |
| F–F | 2.593 | 1 | 0.0061 | 0.0075 | 0.0106 | 0.0144 | 0.0205 | 0.0267 | 51% |
| F–F | 2.593 | 1 | 0.0050 | 0.0061 | 0.0083 | 0.0109 | 0.0153 | 0.0199 | 62% |
| F–F | 2.602 | 1 | 0.0061 | 0.0068 | 0.0091 | 0.0121 | 0.0171 | 0.0222 | 69% |
| F–F | 2.605 | 1 | 0.0064 | 0.0075 | 0.0106 | 0.0143 | 0.0204 | 0.0267 | 46% |
| F–F | 2.610 | 1 | 0.0064 | 0.0073 | 0.0101 | 0.0135 | 0.0192 | 0.0251 | 60% |
| F–F | 2.611 | 1 | 0.0055 | 0.0063 | 0.0084 | 0.0112 | 0.0157 | 0.0204 | 51% |
| F–F | 2.616 | 1 | 0.0061 | 0.0070 | 0.0095 | 0.0127 | 0.0180 | 0.0235 | 67% |
| F–F | 2.618 | 1 | 0.0056 | 0.0068 | 0.0097 | 0.0130 | 0.0185 | 0.0241 | 56% |
| F–F | 2.621 | 1 | 0.0056 | 0.0065 | 0.0090 | 0.0119 | 0.0168 | 0.0219 | 54% |
| F–F | 2.629 | 1 | 0.0064 | 0.0074 | 0.0102 | 0.0137 | 0.0194 | 0.0254 | 62% |
| F–F | 2.631 | 1 | 0.0054 | 0.0069 | 0.0099 | 0.0134 | 0.0190 | 0.0248 | 57% |
| F–F | 2.636 | 1 | 0.0055 | 0.0065 | 0.0089 | 0.0119 | 0.0167 | 0.0217 | 49% |
| F–F | 2.637 | 1 | 0.0064 | 0.0074 | 0.0103 | 0.0140 | 0.0199 | 0.0260 | 57% |
| F–F | 2.637 | 1 | 0.0062 | 0.0086 | 0.0129 | 0.0178 | 0.0256 | 0.0336 | 43% |
| F–F | 2.639 | 1 | 0.0062 | 0.0068 | 0.0090 | 0.0119 | 0.0168 | 0.0219 | 54% |
| F–F | 2.660 | 1 | 0.0061 | 0.0070 | 0.0095 | 0.0128 | 0.0180 | 0.0235 | 50% |
| F–F | 2.674 | 1 | 0.0070 | 0.0106 | 0.0168 | 0.0236 | 0.0343 | 0.0452 | 43% |
| F–F | 2.692 | 1 | 0.0066 | 0.0078 | 0.0111 | 0.0151 | 0.0215 | 0.0281 | 73% |
| F–F | 2.702 | 1 | 0.0066 | 0.0077 | 0.0107 | 0.0145 | 0.0206 | 0.0269 | 45% |
| F–F | 2.718 | 1 | 0.0056 | 0.0065 | 0.0089 | 0.0118 | 0.0167 | 0.0217 | 53% |
| F–F | 2.742 | 1 | 0.0079 | 0.0105 | 0.0163 | 0.0228 | 0.0331 | 0.0436 | 35% |
| F–F | 2.749 | 1 | 0.0064 | 0.0078 | 0.0113 | 0.0154 | 0.0220 | 0.0288 | 60% |
| F–F | 2.759 | 1 | 0.0066 | 0.0081 | 0.0117 | 0.0160 | 0.0229 | 0.0300 | 66% |
| F–F | 2.775 | 1 | 0.0070 | 0.0084 | 0.0121 | 0.0166 | 0.0237 | 0.0311 | 40% |
| F–F | 2.810 | 1 | 0.0075 | 0.0102 | 0.0158 | 0.0221 | 0.0320 | 0.0421 | 44% |
| F–F | 2.814 | 1 | 0.0073 | 0.0095 | 0.0144 | 0.0201 | 0.0290 | 0.0381 | 47% |
| F–F | 2.817 | 1 | 0.0077 | 0.0100 | 0.0153 | 0.0213 | 0.0309 | 0.0406 | 53% |
| F–F | 2.817 | 1 | 0.0074 | 0.0106 | 0.0167 | 0.0235 | 0.0342 | 0.0451 | 51% |
| F–F | 2.820 | 1 | 0.0065 | 0.0078 | 0.0112 | 0.0153 | 0.0219 | 0.0286 | 51% |
| F–F | 2.834 | 1 | 0.0080 | 0.0120 | 0.0194 | 0.0275 | 0.0402 | 0.0531 | 23% |
| F–F | 2.841 | 1 | 0.0079 | 0.0103 | 0.0161 | 0.0226 | 0.0327 | 0.0431 | 52% |
| F–F | 2.847 | 1 | 0.0076 | 0.0109 | 0.0171 | 0.0241 | 0.0351 | 0.0462 | 11% |
| F–F | 2.848 | 1 | 0.0083 | 0.0114 | 0.0179 | 0.0253 | 0.0368 | 0.0485 | 29% |
| F–F | 2.852 | 1 | 0.0091 | 0.0137 | 0.0225 | 0.0322 | 0.0472 | 0.0624 | 23% |
| F–F | 2.868 | 1 | 0.0073 | 0.0090 | 0.0134 | 0.0184 | 0.0266 | 0.0349 | 22% |
| F–F | 2.892 | 1 | 0.0059 | 0.0083 | 0.0124 | 0.0170 | 0.0245 | 0.0321 | 33% |
| F–F | 2.895 | 1 | 0.0077 | 0.0108 | 0.0170 | 0.0239 | 0.0347 | 0.0458 | 33% |
| F–F | 2.906 | 1 | 0.0079 | 0.0119 | 0.0193 | 0.0274 | 0.0399 | 0.0527 | 43% |
| F–F | 2.921 | 1 | 0.0067 | 0.0085 | 0.0125 | 0.0172 | 0.0247 | 0.0324 | 46% |
| F–F | 2.938 | 1 | 0.0095 | 0.0145 | 0.0240 | 0.0343 | 0.0503 | 0.0666 | 37% |
| Zr–F | 1.990 | 1 | 0.0020 | 0.0021 | 0.0022 | 0.0025 | 0.0031 | 0.0038 | 87% |
| Zr–F | 1.993 | 1 | 0.0022 | 0.0022 | 0.0024 | 0.0028 | 0.0036 | 0.0045 | 88% |
| Zr–F | 2.011 | 1 | 0.0028 | 0.0035 | 0.0048 | 0.0064 | 0.0089 | 0.0115 | 83% |
| Zr–F | 2.044 | 1 | 0.0025 | 0.0026 | 0.0029 | 0.0035 | 0.0046 | 0.0058 | 87% |
| Zr–F | 2.044 | 1 | 0.0023 | 0.0024 | 0.0027 | 0.0032 | 0.0042 | 0.0053 | 85% |
| Zr–F | 2.060 | 1 | 0.0024 | 0.0026 | 0.0030 | 0.0036 | 0.0048 | 0.0061 | 86% |
| Zr–F | 2.063 | 1 | 0.0024 | 0.0025 | 0.0029 | 0.0035 | 0.0046 | 0.0058 | 83% |
| Zr–F | 2.072 | 1 | 0.0025 | 0.0027 | 0.0031 | 0.0038 | 0.0050 | 0.0064 | 72% |
| Zr–F | 2.077 | 1 | 0.0024 | 0.0025 | 0.0029 | 0.0035 | 0.0046 | 0.0058 | 74% |
| Zr–F | 2.077 | 1 | 0.0025 | 0.0026 | 0.0030 | 0.0037 | 0.0049 | 0.0062 | 84% |
| Zr–F | 2.077 | 1 | 0.0025 | 0.0026 | 0.0029 | 0.0035 | 0.0046 | 0.0059 | 75% |
| Zr–F | 2.079 | 1 | 0.0026 | 0.0027 | 0.0032 | 0.0039 | 0.0051 | 0.0065 | 85% |
| Zr–F | 2.081 | 1 | 0.0026 | 0.0027 | 0.0031 | 0.0038 | 0.0051 | 0.0065 | 79% |
| Zr–F | 2.083 | 1 | 0.0026 | 0.0027 | 0.0032 | 0.0039 | 0.0052 | 0.0066 | 84% |
| Zr–F | 2.088 | 1 | 0.0025 | 0.0027 | 0.0032 | 0.0039 | 0.0052 | 0.0067 | 69% |
| Zr–F | 2.088 | 1 | 0.0026 | 0.0027 | 0.0031 | 0.0038 | 0.0050 | 0.0064 | 78% |
| Zr–F | 2.089 | 1 | 0.0026 | 0.0028 | 0.0032 | 0.0040 | 0.0053 | 0.0068 | 75% |
| Zr–F | 2.092 | 1 | 0.0026 | 0.0027 | 0.0032 | 0.0039 | 0.0053 | 0.0067 | 84% |
| Zr–F | 2.095 | 1 | 0.0027 | 0.0028 | 0.0033 | 0.0041 | 0.0055 | 0.0070 | 83% |
| Zr–F | 2.099 | 1 | 0.0027 | 0.0029 | 0.0035 | 0.0043 | 0.0058 | 0.0075 | 78% |
| Zr–F | 2.106 | 1 | 0.0026 | 0.0028 | 0.0033 | 0.0040 | 0.0054 | 0.0069 | 69% |
| Zr–F | 2.112 | 1 | 0.0027 | 0.0029 | 0.0034 | 0.0042 | 0.0057 | 0.0073 | 72% |
| Zr–F | 2.114 | 1 | 0.0027 | 0.0028 | 0.0034 | 0.0042 | 0.0057 | 0.0072 | 81% |
| Zr–F | 2.117 | 1 | 0.0027 | 0.0029 | 0.0035 | 0.0043 | 0.0058 | 0.0075 | 77% |
| Zr–F | 2.118 | 1 | 0.0029 | 0.0031 | 0.0038 | 0.0048 | 0.0065 | 0.0083 | 84% |
| Zr–F | 2.123 | 1 | 0.0027 | 0.0028 | 0.0034 | 0.0042 | 0.0056 | 0.0072 | 75% |
| Zr–F | 2.126 | 1 | 0.0029 | 0.0031 | 0.0037 | 0.0047 | 0.0064 | 0.0083 | 70% |
| Zr–F | 2.126 | 1 | 0.0028 | 0.0030 | 0.0036 | 0.0044 | 0.0060 | 0.0077 | 77% |
| Zr–F | 2.130 | 1 | 0.0030 | 0.0034 | 0.0044 | 0.0057 | 0.0079 | 0.0102 | 79% |
| Zr–F | 2.138 | 1 | 0.0030 | 0.0031 | 0.0038 | 0.0048 | 0.0066 | 0.0084 | 85% |
| Zr–F | 2.138 | 1 | 0.0031 | 0.0034 | 0.0042 | 0.0054 | 0.0074 | 0.0095 | 76% |
| Zr–F | 2.140 | 1 | 0.0030 | 0.0033 | 0.0042 | 0.0054 | 0.0074 | 0.0096 | 72% |
| Zr–F | 2.148 | 1 | 0.0030 | 0.0033 | 0.0040 | 0.0051 | 0.0070 | 0.0090 | 69% |
| Zr–F | 2.151 | 1 | 0.0030 | 0.0033 | 0.0042 | 0.0054 | 0.0075 | 0.0097 | 80% |
| Zr–F | 2.158 | 1 | 0.0030 | 0.0032 | 0.0039 | 0.0049 | 0.0067 | 0.0086 | 73% |
| Zr–F | 2.158 | 1 | 0.0032 | 0.0035 | 0.0044 | 0.0056 | 0.0078 | 0.0101 | 76% |
| Zr–F | 2.170 | 1 | 0.0030 | 0.0033 | 0.0042 | 0.0054 | 0.0075 | 0.0097 | 68% |
| Zr–F | 2.179 | 1 | 0.0039 | 0.0048 | 0.0071 | 0.0097 | 0.0139 | 0.0182 | 67% |
| Zr–F | 2.203 | 1 | 0.0033 | 0.0037 | 0.0050 | 0.0066 | 0.0092 | 0.0119 | 66% |
| Zr–F | 2.209 | 1 | 0.0037 | 0.0042 | 0.0056 | 0.0075 | 0.0106 | 0.0138 | 68% |
| Zr–F | 2.222 | 1 | 0.0035 | 0.0040 | 0.0054 | 0.0071 | 0.0100 | 0.0130 | 62% |
| Zr–F | 2.228 | 1 | 0.0036 | 0.0041 | 0.0055 | 0.0074 | 0.0104 | 0.0135 | 76% |
| Zr–F | 2.297 | 1 | 0.0042 | 0.0051 | 0.0073 | 0.0100 | 0.0144 | 0.0189 | 54% |
| Zr–F | 2.313 | 1 | 0.0038 | 0.0047 | 0.0067 | 0.0091 | 0.0131 | 0.0171 | 61% |
| Zr–F | 2.322 | 1 | 0.0045 | 0.0058 | 0.0088 | 0.0122 | 0.0176 | 0.0232 | 44% |
| Zr–F | 2.354 | 1 | 0.0043 | 0.0050 | 0.0070 | 0.0095 | 0.0136 | 0.0178 | 63% |
| Zr–F | 2.372 | 1 | 0.0051 | 0.0088 | 0.0148 | 0.0212 | 0.0311 | 0.0412 | 56% |
| Zr–F | 2.409 | 1 | 0.0043 | 0.0049 | 0.0068 | 0.0093 | 0.0132 | 0.0173 | 66% |
| Zr–F | 2.417 | 1 | 0.0098 | 0.0234 | 0.0436 | 0.0644 | 0.0959 | 0.1275 | −27% |
| Zr–F | 2.533 | 1 | 0.0093 | 0.0247 | 0.0465 | 0.0688 | 0.1025 | 0.1364 | −34% |
| Zr–F | 2.576 | 1 | 0.0117 | 0.0279 | 0.0523 | 0.0775 | 0.1155 | 0.1537 | −24% |
| Po–F | 3.094 | 1 | 0.0034 | 0.0043 | 0.0062 | 0.0085 | 0.0122 | 0.0159 | 66% |
| Po–F | 3.099 | 1 | 0.0038 | 0.0045 | 0.0065 | 0.0088 | 0.0127 | 0.0166 | 78% |
| Po–F | 3.109 | 1 | 0.0040 | 0.0048 | 0.0069 | 0.0095 | 0.0136 | 0.0179 | 71% |
| Po–F | 3.159 | 1 | 0.0040 | 0.0049 | 0.0072 | 0.0099 | 0.0142 | 0.0187 | 73% |
| Po–F | 3.182 | 1 | 0.0041 | 0.0049 | 0.0071 | 0.0098 | 0.0141 | 0.0185 | 69% |
| Po–F | 3.212 | 1 | 0.0044 | 0.0062 | 0.0098 | 0.0138 | 0.0201 | 0.0265 | 49% |
| Po–F | 3.236 | 1 | 0.0046 | 0.0079 | 0.0132 | 0.0189 | 0.0277 | 0.0367 | 55% |
| Po–F | 3.238 | 1 | 0.0038 | 0.0049 | 0.0073 | 0.0101 | 0.0145 | 0.0191 | 60% |
| Po–F | 3.239 | 1 | 0.0050 | 0.0072 | 0.0117 | 0.0167 | 0.0244 | 0.0322 | 52% |
| Po–F | 3.256 | 1 | 0.0051 | 0.0073 | 0.0118 | 0.0169 | 0.0247 | 0.0326 | 44% |
| Po–F | 3.261 | 1 | 0.0043 | 0.0066 | 0.0107 | 0.0152 | 0.0222 | 0.0293 | 43% |
| Po–F | 3.271 | 1 | 0.0040 | 0.0048 | 0.0070 | 0.0096 | 0.0138 | 0.0181 | 62% |
| Po–F | 3.293 | 1 | 0.0050 | 0.0085 | 0.0143 | 0.0205 | 0.0302 | 0.0399 | 42% |
| Po–F | 3.309 | 1 | 0.0043 | 0.0065 | 0.0106 | 0.0151 | 0.0220 | 0.0291 | 35% |
| Po–F | 3.351 | 1 | 0.0044 | 0.0071 | 0.0118 | 0.0168 | 0.0246 | 0.0326 | 40% |
| Po–F | 3.393 | 1 | 0.0049 | 0.0085 | 0.0144 | 0.0207 | 0.0304 | 0.0403 | 34% |
| Po–F | 3.402 | 1 | 0.0053 | 0.0074 | 0.0120 | 0.0171 | 0.0251 | 0.0332 | 47% |
| Po–F | 3.422 | 1 | 0.0038 | 0.0060 | 0.0098 | 0.0139 | 0.0203 | 0.0268 | 49% |
| Po–F | 3.473 | 1 | 0.0061 | 0.0113 | 0.0200 | 0.0291 | 0.0430 | 0.0571 | 12% |
| Po–F | 3.482 | 1 | 0.0048 | 0.0064 | 0.0099 | 0.0140 | 0.0204 | 0.0269 | 60% |
| Po–F | 3.506 | 1 | 0.0053 | 0.0073 | 0.0118 | 0.0169 | 0.0247 | 0.0326 | 43% |
| Po–F | 3.507 | 1 | 0.0048 | 0.0063 | 0.0100 | 0.0141 | 0.0205 | 0.0270 | 59% |
| Po–F | 3.507 | 1 | 0.0052 | 0.0079 | 0.0132 | 0.0189 | 0.0277 | 0.0367 | 34% |
| Po–F | 3.538 | 1 | 0.0058 | 0.0108 | 0.0191 | 0.0277 | 0.0410 | 0.0544 | 15% |
| Po–F | 3.557 | 1 | 0.0044 | 0.0070 | 0.0114 | 0.0163 | 0.0239 | 0.0315 | 36% |
| Po–F | 3.597 | 1 | 0.0052 | 0.0080 | 0.0133 | 0.0191 | 0.0280 | 0.0370 | 52% |
| Po–F | 3.597 | 1 | 0.0048 | 0.0067 | 0.0108 | 0.0153 | 0.0223 | 0.0294 | 38% |
| Po–F | 3.600 | 1 | 0.0061 | 0.0113 | 0.0199 | 0.0290 | 0.0429 | 0.0569 | 21% |
| Po–F | 3.610 | 1 | 0.0047 | 0.0065 | 0.0104 | 0.0147 | 0.0215 | 0.0283 | 57% |
| Po–F | 3.660 | 1 | 0.0051 | 0.0079 | 0.0131 | 0.0188 | 0.0276 | 0.0366 | 32% |
| Po–F | 3.755 | 1 | 0.0066 | 0.0123 | 0.0217 | 0.0316 | 0.0468 | 0.0622 | 37% |
| Po–F | 3.768 | 1 | 0.0054 | 0.0088 | 0.0149 | 0.0215 | 0.0317 | 0.0419 | 32% |
| Po–F | 3.783 | 1 | 0.0055 | 0.0088 | 0.0149 | 0.0215 | 0.0317 | 0.0419 | 24% |
| Po–F | 3.850 | 1 | 0.0052 | 0.0102 | 0.0180 | 0.0262 | 0.0388 | 0.0514 | 27% |
| Po–F | 3.866 | 1 | 0.0057 | 0.0108 | 0.0188 | 0.0273 | 0.0404 | 0.0536 | 7% |
| Po–F | 3.904 | 1 | 0.0054 | 0.0085 | 0.0143 | 0.0206 | 0.0303 | 0.0401 | 33% |
| Po–F | 3.954 | 1 | 0.0081 | 0.0184 | 0.0339 | 0.0500 | 0.0744 | 0.0989 | 23% |
| Po–F | 3.976 | 1 | 0.0065 | 0.0130 | 0.0232 | 0.0339 | 0.0503 | 0.0667 | 24% |
| Po–F | 4.019 | 1 | 0.0052 | 0.0077 | 0.0126 | 0.0181 | 0.0265 | 0.0351 | 38% |
| Po–F | 4.040 | 1 | 0.0041 | 0.0068 | 0.0113 | 0.0161 | 0.0236 | 0.0311 | 26% |
| Zr–Po | 2.923 | 1 | 0.0016 | 0.0023 | 0.0038 | 0.0054 | 0.0079 | 0.0105 | 80% |
| Zr–Po | 2.928 | 1 | 0.0017 | 0.0025 | 0.0041 | 0.0059 | 0.0087 | 0.0115 | 79% |
| Zr–Po | 2.952 | 1 | 0.0017 | 0.0023 | 0.0038 | 0.0054 | 0.0079 | 0.0105 | 72% |
| Zr–Po | 2.980 | 1 | 0.0019 | 0.0028 | 0.0048 | 0.0069 | 0.0102 | 0.0135 | 67% |
| Zr–Po | 3.014 | 1 | 0.0019 | 0.0029 | 0.0050 | 0.0073 | 0.0108 | 0.0143 | 70% |
| Zr–Po | 3.015 | 1 | 0.0020 | 0.0036 | 0.0063 | 0.0092 | 0.0136 | 0.0181 | 64% |
| Zr–Po | 3.025 | 1 | 0.0018 | 0.0027 | 0.0046 | 0.0067 | 0.0099 | 0.0131 | 79% |
| Zr–Po | 3.026 | 1 | 0.0017 | 0.0027 | 0.0046 | 0.0066 | 0.0098 | 0.0129 | 80% |
| Zr–Po | 3.030 | 1 | 0.0022 | 0.0035 | 0.0061 | 0.0089 | 0.0132 | 0.0176 | 74% |
| Zr–Po | 3.034 | 1 | 0.0021 | 0.0038 | 0.0068 | 0.0099 | 0.0147 | 0.0196 | 69% |
| Zr–Po | 3.038 | 1 | 0.0021 | 0.0037 | 0.0065 | 0.0095 | 0.0141 | 0.0188 | 66% |
| Zr–Po | 3.045 | 1 | 0.0021 | 0.0037 | 0.0066 | 0.0097 | 0.0144 | 0.0191 | 70% |
| Zr–Po | 3.061 | 1 | 0.0021 | 0.0034 | 0.0059 | 0.0086 | 0.0128 | 0.0169 | 86% |
| Zr–Po | 3.078 | 1 | 0.0020 | 0.0030 | 0.0052 | 0.0076 | 0.0112 | 0.0148 | 67% |
| Zr–Po | 3.080 | 1 | 0.0021 | 0.0034 | 0.0059 | 0.0087 | 0.0128 | 0.0170 | 73% |
| Zr–Po | 3.116 | 1 | 0.0021 | 0.0035 | 0.0061 | 0.0089 | 0.0131 | 0.0174 | 69% |
| Zr–Po | 3.119 | 1 | 0.0021 | 0.0038 | 0.0067 | 0.0098 | 0.0145 | 0.0192 | 67% |
| Zr–Po | 3.136 | 1 | 0.0019 | 0.0029 | 0.0050 | 0.0073 | 0.0107 | 0.0142 | 81% |
| Zr–Po | 3.137 | 1 | 0.0022 | 0.0041 | 0.0074 | 0.0108 | 0.0161 | 0.0213 | 65% |
| Zr–Po | 3.147 | 1 | 0.0022 | 0.0036 | 0.0063 | 0.0091 | 0.0135 | 0.0180 | 62% |
| Zr–Po | 3.160 | 1 | 0.0022 | 0.0036 | 0.0063 | 0.0093 | 0.0137 | 0.0182 | 87% |
| Zr–Po | 3.180 | 1 | 0.0021 | 0.0035 | 0.0061 | 0.0089 | 0.0132 | 0.0175 | 77% |
| Zr–Po | 3.192 | 1 | 0.0025 | 0.0050 | 0.0092 | 0.0135 | 0.0201 | 0.0267 | 56% |
| Zr–Po | 3.205 | 1 | 0.0025 | 0.0048 | 0.0088 | 0.0129 | 0.0192 | 0.0256 | 57% |
| Zr–Po | 3.260 | 1 | 0.0028 | 0.0062 | 0.0115 | 0.0170 | 0.0254 | 0.0337 | 43% |
| Zr–Po | 3.273 | 1 | 0.0028 | 0.0063 | 0.0117 | 0.0173 | 0.0257 | 0.0342 | 42% |
| Po–Po | 3.349 | 1 | 0.0093 | 0.0410 | 0.0815 | 0.1222 | 0.1832 | 0.2442 | −39% |

Where a shell is narrow, a measurement sees its thermal σ² and the static variance of its lengths added together. By kind, and split at any gap of over 0.2 Å, these are:

| Pair | Contacts in the primitive cell | Mean length (Å) | Static variance (Å²) | Thermal σ² at 20 K (Å²) | At 300 K | Range of lengths (Å) | Range of σ² at 300 K |
| --- | --- | --- | --- | --- | --- | --- | --- |
| F–F | 73 | 2.631 | 0.0220 | 0.0061 | 0.0141 | 2.353 to 2.938 | 0.0059 to 0.0343 |
| Zr–F | 51 | 2.161 | 0.0161 | 0.0034 | 0.0094 | 1.990 to 2.576 | 0.0025 to 0.0775 |
| Po–F | 40 | 3.502 | 0.0746 | 0.0050 | 0.0188 | 3.094 to 4.040 | 0.0085 to 0.0500 |
| Zr–Po | 26 | 3.083 | 0.0086 | 0.0021 | 0.0093 | 2.923 to 3.273 | 0.0054 to 0.0173 |
| Po–Po | 1 | 3.349 | 0.0000 | 0.0093 | 0.1222 | 3.349 to 3.349 | 0.1222 to 0.1222 |

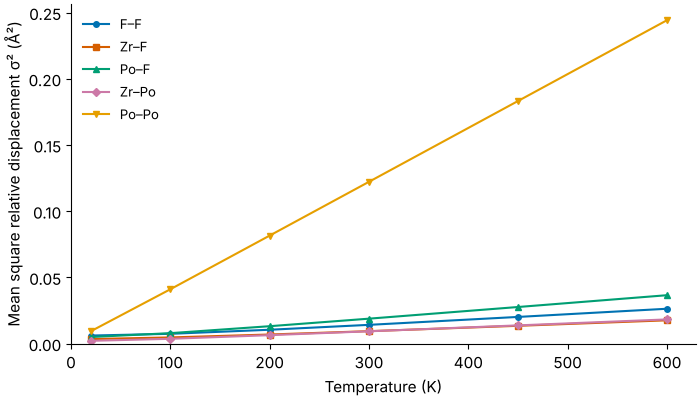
The mean σ² of each kind of near contact in S14. A stiff bond has a small value that rises slowly.

#### Pair distribution

Every pair within 13.5 Å adds a Gaussian of variance σ² at its distance. With ρᵢⱼ(r) the pairs of two elements per Å and per atom, each counted from both of its atoms, ρ the atoms per Å³ and w an element's weight, G(r) = Σ wᵢ·wⱼ·ρᵢⱼ(r)/(⟨w⟩²·r) − 4πr·ρ. Here ρ = 1/20.014. For X-rays w is taken as the atomic number. At 300 K, in 1/Å²:

| r (Å) | X-rays |
| --- | --- |
| 1.20 | −0.75 |
| 1.30 | −0.82 |
| 1.40 | −0.88 |
| 1.50 | −0.94 |
| 1.60 | −1.00 |
| 1.70 | −1.07 |
| 1.80 | −1.13 |
| 1.90 | −1.12 |
| 2.00 | −0.43 |
| 2.10 | 0.45 |
| 2.20 | −0.45 |
| 2.30 | −1.05 |
| 2.40 | −1.16 |
| 2.50 | −1.22 |
| 2.60 | −1.31 |
| 2.70 | −1.43 |
| 2.80 | −1.22 |
| 2.90 | 0.40 |
| 3.00 | 2.47 |
| 3.10 | 2.77 |
| 3.20 | 1.33 |
| 3.30 | −0.22 |
| 3.40 | −0.90 |
| 3.50 | −0.90 |
| 3.60 | −0.46 |
| 3.70 | 0.60 |
| 3.80 | 1.88 |
| 3.90 | 2.82 |
| 4.00 | 2.38 |
| 4.10 | 0.77 |
| 4.20 | −0.35 |
| 4.30 | −0.95 |
| 4.40 | −1.00 |
| 4.50 | −0.90 |
| 4.60 | −0.75 |
| 4.70 | −0.64 |
| 4.80 | −0.70 |
| 4.90 | −0.50 |
| 5.00 | −0.05 |
| 5.10 | 0.12 |
| 5.20 | 0.15 |
| 5.30 | 0.43 |
| 5.40 | 0.73 |
| 5.50 | 0.57 |
| 5.60 | 0.05 |
| 5.70 | −0.35 |
| 5.80 | −0.43 |
| 5.90 | −0.20 |
| 6.00 | 0.09 |
| 6.10 | −0.08 |
| 6.20 | −0.40 |
| 6.30 | −0.36 |
| 6.40 | −0.16 |
| 6.50 | −0.06 |
| 6.60 | −0.02 |
| 6.70 | −0.10 |
| 6.80 | −0.38 |
| 6.90 | −0.62 |
| 7.00 | −0.81 |
| 7.10 | −1.00 |
| 7.20 | −1.16 |
| 7.30 | −1.11 |
| 7.40 | −0.75 |
| 7.50 | −0.24 |
| 7.60 | 0.28 |
| 7.70 | 0.91 |
| 7.80 | 1.84 |
| 7.90 | 2.51 |
| 8.00 | 2.15 |

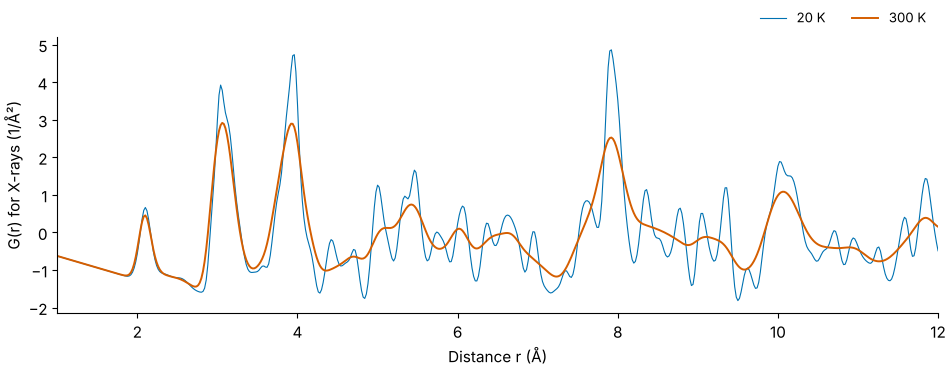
The reduced pair distribution function of S14 at 20 and 300 K, weighted for X-rays. The peaks' widths come from harmonic vibration alone, with no instrument's blur.

#### Kinetic energies and isotopes

An atom's kinetic energy K is half of its share of every mode's energy, and its mean force constant is its mass times its mean square angular frequency. K exceeds the classical 3kT/2 by an amount that, when hot, goes as the force constant over the mass, so among one element's sites the stiffest draws the heavy isotopes most. Modes too soft to count elsewhere are given their classical energy here. For a nominal isotope one unit heavier than the element's mean mass m, whether or not it has one, ln β = (K/kT − 3/2)/(m + 1), to first order in the mass. For the first site below at 300 K that is (46.922/25.852 − 1.5)/(19.00 + 1) = 15.75×10⁻³. Between two phases at equilibrium the difference of their 1000 ln β is the vibrational part of the fractionation, per thousand. In the heaviest elements the nucleus's size matters more.

| Element | Atoms | Nearest neighbour (Å) | K at 20 K (meV) | K at 300 K | K at 600 K | Force constant (N/m) | 1000 ln β at 300 K | At 600 K |
| --- | --- | --- | --- | --- | --- | --- | --- | --- |
| F | 1 | 2.044 | 29.498 | 46.922 | 81.818 | 131 | 15.75 | 4.12 |
| F | 1 | 2.072 | 30.370 | 47.621 | 82.213 | 143 | 17.10 | 4.50 |
| F | 1 | 1.990 | 27.275 | 46.470 | 81.626 | 125 | 14.88 | 3.94 |
| F | 1 | 2.083 | 27.981 | 46.413 | 81.560 | 123 | 14.77 | 3.87 |
| F | 1 | 2.044 | 26.422 | 45.969 | 81.338 | 116 | 13.91 | 3.66 |
| F | 1 | 2.118 | 29.120 | 46.727 | 81.705 | 127 | 15.38 | 4.01 |
| F | 1 | 2.092 | 32.041 | 48.229 | 82.524 | 152 | 18.28 | 4.80 |
| F | 1 | 2.081 | 26.864 | 45.605 | 81.103 | 108 | 13.21 | 3.43 |
| F | 1 | 2.063 | 27.339 | 46.520 | 81.627 | 125 | 14.98 | 3.94 |
| F | 1 | 2.099 | 28.147 | 46.450 | 81.583 | 123 | 14.84 | 3.89 |
| F | 1 | 2.089 | 28.513 | 46.544 | 81.617 | 124 | 15.02 | 3.93 |
| F | 1 | 2.079 | 30.356 | 47.249 | 81.987 | 136 | 16.38 | 4.29 |
| F | 1 | 2.011 | 25.067 | 45.451 | 81.060 | 107 | 12.91 | 3.39 |
| F | 1 | 2.130 | 32.024 | 48.077 | 82.427 | 149 | 17.99 | 4.71 |
| F | 1 | 1.993 | 27.167 | 46.208 | 81.466 | 120 | 14.37 | 3.78 |
| F | 1 | 2.077 | 28.667 | 47.039 | 81.915 | 134 | 15.98 | 4.22 |
| F | 1 | 2.060 | 28.391 | 46.930 | 81.847 | 132 | 15.77 | 4.15 |
| F | 1 | 2.222 | 28.194 | 45.990 | 81.296 | 114 | 13.95 | 3.62 |
| F | 1 | 2.138 | 29.788 | 46.901 | 81.792 | 130 | 15.71 | 4.10 |
| F | 1 | 2.088 | 27.124 | 45.681 | 81.142 | 109 | 13.35 | 3.47 |
| F | 1 | 2.077 | 27.451 | 46.714 | 81.736 | 128 | 15.35 | 4.04 |
| F | 1 | 2.077 | 28.751 | 46.766 | 81.746 | 128 | 15.45 | 4.05 |
| F | 1 | 2.203 | 29.528 | 46.863 | 81.779 | 129 | 15.64 | 4.08 |
| F | 1 | 2.179 | 25.230 | 45.058 | 80.823 | 100 | 12.15 | 3.16 |
| Zr | 1 | 2.409 | 15.931 | 41.181 | 78.773 | 177 | 1.01 | 0.26 |
| Zr | 1 | 2.112 | 20.327 | 42.947 | 79.700 | 313 | 1.75 | 0.45 |
| Zr | 1 | 2.044 | 22.700 | 44.184 | 80.366 | 412 | 2.27 | 0.59 |
| Zr | 1 | 1.990 | 19.482 | 43.079 | 79.799 | 329 | 1.80 | 0.47 |
| Zr | 1 | 2.140 | 15.552 | 41.318 | 78.852 | 189 | 1.07 | 0.27 |
| Zr | 1 | 2.354 | 14.991 | 40.919 | 78.640 | 157 | 0.90 | 0.23 |
| Zr | 1 | 2.077 | 19.706 | 42.976 | 79.727 | 318 | 1.76 | 0.46 |
| Zr | 1 | 2.011 | 21.914 | 43.947 | 80.241 | 394 | 2.17 | 0.56 |
| Zr | 1 | 1.993 | 19.580 | 43.343 | 79.941 | 351 | 1.91 | 0.50 |
| Zr | 1 | 2.081 | 15.210 | 41.386 | 78.895 | 196 | 1.09 | 0.28 |
| Po | 1 | 2.952 | 7.884 | 39.402 | 77.870 | 104 | not calculated | not calculated |
| Po | 1 | 3.030 | 7.900 | 39.394 | 77.865 | 103 | not calculated | not calculated |
| Po | 1 | 3.025 | 7.561 | 39.376 | 77.857 | 100 | not calculated | not calculated |
| Po | 1 | 3.015 | 7.726 | 39.378 | 77.858 | 100 | not calculated | not calculated |
| Po | 1 | 2.980 | 7.505 | 39.343 | 77.840 | 94 | not calculated | not calculated |
| Po | 1 | 3.061 | 6.851 | 39.249 | 77.793 | 79 | not calculated | not calculated |
| Po | 1 | 2.923 | 8.181 | 39.471 | 77.905 | 116 | not calculated | not calculated |
| Po | 1 | 3.014 | 7.359 | 39.321 | 77.829 | 91 | not calculated | not calculated |

### Limits

As a test, six supercells were drawn from the harmonic phonons' own distribution of displacements, with zero-point motion. This is the rms force that the harmonic constants miss in them, as a share of the whole, at the first of 100, 300 and 600 K where it passes 40%. A large share need not shift an element's mean frequency much.

| T (K) | All atoms of S14 | F | Zr | Po |
| --- | --- | --- | --- | --- |
| 600 | 47% | 47% | 49% | 41% |

The motion is harmonic, so the peaks are symmetric. These values have no error bar of their own. For these phonons DFT's structure of S14 was relaxed afresh in PET-MAD, which changed it by 1.5% in volume and up to 0.73 Å in an atom's place. The phonons are those of the result, which can differ from the search's structure too. With the force constants interpolated between the supercell's own wave vectors, S14 has imaginary modes down to 0.59i THz, which are left out of any sum that meets them. At q = (1/2, 1/2, 0) in the conventional cell's reciprocal axes, interpolation gives 0.59i THz, and a supercell that holds that wave vector gives 0.60i THz. So the structure may distort when cold, and values that hang on the lowest modes are unsure. In S14 47% of the rms force at 600 K isn't harmonic, so its values at that temperature and above are rough. No separate long-range electric term is added to the phonons, so the splitting of longitudinal from transverse optical modes is missing at Γ and rough near it. The F–F shell has no clear end, as the next distance after 2.938 Å is 2.988 Å. A shell ends at the widest gap in its distances that begins within 1.35 times the shortest. For loose contacts a small change of structure can move that end far, so their counts and means can't be compared between polymorphs. The F–F contacts stop at 2.938 Å, and the next is at 2.988 Å. The Po–F contacts stop at 4.040 Å, and the next is at 4.197 Å. No neutron scattering length is tabulated for Po in pymatgen, so no G(r) is given for neutrons.

## Optical properties of Zr5Po4F12 in polymorph S14

It is one ordered structure, in space group P1.

#### Set-up

The cell has 42 atoms, and these vectors in Å, which fix the axes x, y and z and all fractional coordinates: a₁ = (7.9008, 0.0000, 0.0000); a₂ = (-2.4065, 7.5460, 0.0000); a₃ = (-1.6766, -3.3054, 13.8943). The ground state is that of r²SCAN+rVV10 in VASP, at 600 eV on a 3×3×2 mesh, with 432 valence electrons.

```
       N       E                     dE             d eps       ncg     rms          rms(c)
DAV:   1    -0.908999415624E+03   -0.90900E+03   -0.19644E+01  7680   0.173E+01    0.472E+00
DAV:   2    -0.908278012911E+03    0.72140E+00   -0.24161E+00  8712   0.120E+01    0.184E+00
DAV:   3    -0.908273336840E+03    0.46761E-02   -0.59001E-01  9248   0.280E+00    0.102E+00
DAV:   4    -0.908270549526E+03    0.27873E-02   -0.82107E-02  8944   0.172E+00    0.421E-01
DAV:   5    -0.908269961296E+03    0.58823E-03   -0.20591E-02  9072   0.607E-01    0.124E-01
DAV:   6    -0.908270308678E+03   -0.34738E-03   -0.42946E-03  9328   0.282E-01    0.914E-02
DAV:   7    -0.908270322239E+03   -0.13560E-04   -0.95348E-04  8240   0.163E-01    0.264E-02
DAV:   8    -0.908270330631E+03   -0.83920E-05   -0.19048E-04  5888   0.542E-02    0.103E-02
DAV:   9    -0.908270335563E+03   -0.49322E-05   -0.43840E-05  4224   0.376E-02
   1 F= -.90827034E+03 E0= -.90827034E+03  d E =-.181000E-27
```

Its density was then held while many empty bands were found on other meshes. ε₂ is the sum of the squared dipoles of all the vertical transitions at each energy, broadened by Gaussians of 0.1 eV, since tetrahedra need too much memory in so large a cell. This treats electrons and holes as independent, so it has no excitons, no local fields and no transitions that need a phonon. These are the optical run's main settings.

```
ENCUT = 600
NBANDS = 451
ISMEAR = 0
SIGMA = 0.1
METAGGA = R2SCAN
LUSE_VDW = True
BPARAM = 11.95
CPARAM = 0.0093
ICHARG = 11
LOPTICS = True
OMEGAMAX = 120
NEDOS = 12001
CSHIFT = 1e-06
```

#### Convergence

Both meshes are moved off Γ by half a step, along each axis that has more than one point. A point that lies right on a light band's edge gives that edge too much weight, and here the edge is at Γ.

On the 2×2×1 mesh VASP's real part begins with the static tensor:

```
  frequency dependent      REAL DIELECTRIC FUNCTION (independent particle, no local field effects) density-density
     E(ev)        X           Y           Z
    0.000000    8.083120    6.280351    7.949310
```

On the 3×3×2 mesh VASP's real part begins with the static tensor:

```
  frequency dependent      REAL DIELECTRIC FUNCTION (independent particle, no local field effects) density-density
     E(ev)        X           Y           Z
    0.000000    8.684224    6.422789    7.984871
```

| Mesh | Distinct points | Bands | Complete to (eV) | Least direct gap (eV) | ε₁(0) along x | Along y | Along z | Mean |
| --- | --- | --- | --- | --- | --- | --- | --- | --- |
| 2×2×1 | 2 | 456 | 22.26 | 1.159 | 8.074 | 6.277 | 7.941 | 7.431 |
| 3×3×2 | 9 | 464 | 22.62 | 0.961 | 8.677 | 6.420 | 7.979 | 7.692 |

A run is complete up to its top band's lowest level, measured from the valence top. VASP rounds the number of bands up to suit its processors, so two meshes can have unlike numbers. The finer mesh is the one used from here on. As a check, the static limit was also summed directly from the dipoles at the mesh's points, as ε = 1 + (8π e²/V) Σ w r²/ΔE, where r² is the squared dipole as a mean over x, y and z, with e² = 14.400 eV Å, V = 828.37 Å³ and w each point's weight with its spins. That gives 7.692, against 7.697 from VASP. Up to 20 eV, where both runs are complete, this sum is 7.228 on the coarser mesh and 7.481 on the finer. The table shows how this sum and the oscillator strengths build up with the transitions' energy.

| Up to (eV) | ε₁(0) so far | Electrons' worth of strength |
| --- | --- | --- |
| 1 | 1.022 | 0.01 |
| 2 | 2.426 | 2.00 |
| 3 | 3.654 | 6.56 |
| 4 | 4.876 | 15.48 |
| 5 | 5.648 | 24.66 |
| 6 | 6.063 | 32.08 |
| 7 | 6.289 | 37.77 |
| 8 | 6.505 | 45.15 |
| 10 | 6.971 | 67.61 |
| 12 | 7.246 | 87.18 |
| 14 | 7.356 | 98.01 |
| 16 | 7.413 | 105.70 |
| 18 | 7.452 | 112.39 |
| 20 | 7.481 | 118.72 |
| 22 | 7.508 | 125.92 |
| 24 | 7.535 | 134.37 |
| 26 | 7.557 | 142.87 |
| 28 | 7.578 | 151.91 |
| 30 | 7.594 | 159.93 |
| all | 7.692 | 239.21 |

A complete set of bands would give about the cell's 432 electrons, so 193 are missing, all in transitions above 22.62 eV. One electron's strength at the energy ΔE adds (4π e² ħ²/mV)/ΔE² = 1.66 eV²/ΔE² to the static permittivity. So the permittivity here is too low, by at most 193 × 1.66/22.62² = 0.63, and by less as far as those transitions lie higher.

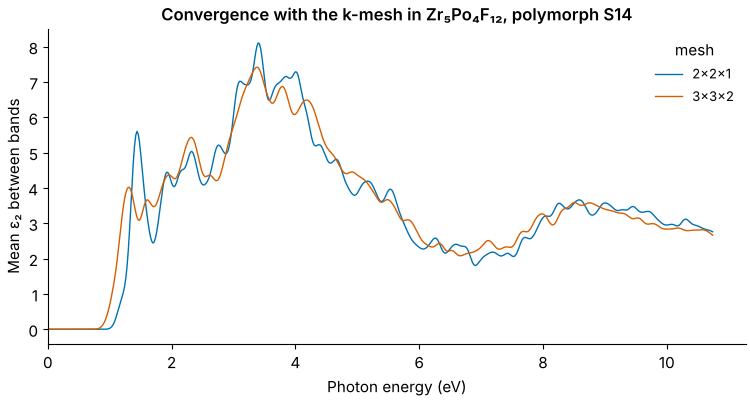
The mean ε₂ of transitions between bands on each k-mesh, as calculated, with no shift and no further smoothing.

#### The gap

The band edges were sought on the finer mesh and in a further run at the held density, at Γ and at the band edges' own points. These are VASP's levels in eV round the gap, where the edges and the least direct gap lie.

```
 k-point     2 :       0.0000    0.0000    0.0000
  band No.  band energies     occupation
    215       3.7497      2.00000
    216       3.7966      2.00000
    217       4.5413      0.00000
    218       4.7034      0.00000
 k-point     3 :       0.0000    0.3333    0.5000
  band No.  band energies     occupation
    215       3.4368      2.00000
    216       3.7660      2.00000
    217       4.5260      0.00000
    218       4.7119      0.00000
```

So r²SCAN+rVV10 has the valence top at Γ and the conduction bottom at (0, 0.333, 0.5), and its gap is 4.5260 − 3.7966 = 0.729 eV. The least direct gap is 0.745 eV, at Γ.

A semilocal functional tends to make gaps too narrow, so the levels were calculated again in the hybrid HSE06. A gap needs fewer k-points than a spectrum does. It was run at 500 eV on a 2×2×1 mesh, with the band edges' own points added at no weight where the mesh lacks them. r²SCAN was run first with the same settings and no rVV10, to give the starting orbitals and a gap to compare with.

```
 k-point     1 :       0.0000    0.0000    0.0000
  band No.  band energies     occupation
    215       3.7624      2.00000
    216       3.8101      2.00000
    217       4.5749      0.00000
    218       4.7366      0.00000
 k-point     5 :       0.0000    0.3333    0.5000
  band No.  band energies     occupation
    215       3.4517      2.00000
    216       3.7809      2.00000
    217       4.5597      0.00000
    218       4.7452      0.00000
```

Its gap is 4.5597 − 3.8101 = 0.750 eV, and its least direct gap among these few points 0.765 eV. The hybrid then took these settings and cycles.

```
ENCUT = 500
NBANDS = 256
GGA = PE
LHFCALC = True
HFSCREEN = 0.20787
PRECFOCK = Fast
```

```
       N       E                     dE             d eps       ncg     rms          rms(c)
DAV:   1    -0.345270470662E+03   -0.34527E+03   -0.15790E+01  3824   0.128E+01    0.342E+00
DAV:   2    -0.345424255075E+03   -0.15378E+00   -0.82156E-01  4720   0.475E+00    0.286E+00
DAV:   3    -0.345430599961E+03   -0.63449E-02   -0.83412E-02  4896   0.160E+00    0.228E+00
DAV:   4    -0.345445551444E+03   -0.14951E-01   -0.36001E-02  4000   0.657E-01    0.179E+00
DAV:   5    -0.345456744291E+03   -0.11193E-01   -0.10491E-02  3024   0.375E-01    0.140E+00
DAV:   6    -0.345464638732E+03   -0.78944E-02   -0.52553E-03  2560   0.305E-01    0.110E+00
DAV:   7    -0.345470825767E+03   -0.61870E-02   -0.42004E-03  2448   0.283E-01    0.869E-01
DAV:   8    -0.345473871901E+03   -0.30461E-02   -0.21866E-03  2368   0.230E-01    0.683E-01
DAV:   9    -0.345476313557E+03   -0.24417E-02   -0.15677E-03  2032   0.205E-01    0.539E-01
DAV:  10    -0.345477824230E+03   -0.15107E-02   -0.12606E-03  2048   0.188E-01    0.424E-01
DAV:  11    -0.345478739379E+03   -0.91515E-03   -0.88037E-04  1808   0.179E-01    0.329E-01
DAV:  12    -0.345479270713E+03   -0.53133E-03   -0.64539E-04  1616   0.166E-01    0.251E-01
DAV:  13    -0.345479708060E+03   -0.43735E-03   -0.96513E-04  1664   0.160E-01    0.206E-01
DAV:  14    -0.345479982622E+03   -0.27456E-03   -0.42834E-04  1568   0.138E-01
   1 F= -.34547998E+03 E0= -.34547998E+03  d E =-.342840-134
```

These are its levels at every point that was run.

```
 k-point     1 :       0.0000    0.0000    0.0000
  band No.  band energies     occupation
    215       3.6190      2.00000
    216       3.7005      2.00000
    217       4.7483      0.00000
    218       4.9867      0.00000
 k-point     2 :       0.5000    0.0000    0.0000
  band No.  band energies     occupation
    215       3.2985      2.00000
    216       3.3587      2.00000
    217       5.2029      0.00000
    218       5.2273      0.00000
 k-point     3 :       0.0000    0.5000    0.0000
  band No.  band energies     occupation
    215       3.3184      2.00000
    216       3.6497      2.00000
    217       4.7566      0.00000
    218       4.9995      0.00000
 k-point     4 :       0.5000    0.5000    0.0000
  band No.  band energies     occupation
    215       3.0871      2.00000
    216       3.1783      2.00000
    217       5.1918      0.00000
    218       5.2356      0.00000
 k-point     5 :       0.0000    0.3333    0.5000
  band No.  band energies     occupation
    215       3.2912      2.00000
    216       3.6794      2.00000
    217       4.7415      0.00000
    218       4.9914      0.00000
```

The valence top lies at Γ and the conduction bottom at (0, 0.333, 0.5), so the gap is 4.7415 − 3.7005 = 1.041 eV. Among these points the least direct gap is 1.048 eV, at Γ. At the same settings the hybrid thus changes the gap by +0.291 eV. Those settings, with no rVV10, a lower cutoff and fewer points, take the gap from r²SCAN+rVV10's 0.729 to 0.750 eV, which no error bar here covers. Against the gap of the spectrum's own bands, HSE06's lies 1.0410 − 0.7294 = 0.3116 eV higher. Moving all their empty levels up by that puts their least direct gap at 0.745 + 0.312 = 1.06 eV.

For an error bar both were run again on a 1×1×1 mesh. First r²SCAN, then HSE06:

```
 k-point     1 :       0.0000    0.0000    0.0000
  band No.  band energies     occupation
    215       3.7357      2.00000
    216       3.7816      2.00000
    217       4.6212      0.00000
    218       4.7519      0.00000
 k-point     2 :       0.0000    0.3333    0.5000
  band No.  band energies     occupation
    215       3.4304      2.00000
    216       3.7545      2.00000
    217       4.6048      0.00000
    218       4.7574      0.00000
```

```
 k-point     1 :       0.0000    0.0000    0.0000
  band No.  band energies     occupation
    215       3.5257      2.00000
    216       3.5892      2.00000
    217       4.8547      0.00000
    218       5.0568      0.00000
 k-point     2 :       0.0000    0.3333    0.5000
  band No.  band energies     occupation
    215       3.2387      2.00000
    216       3.5847      2.00000
    217       4.8295      0.00000
    218       5.0482      0.00000
```

Here the gaps are 4.6048 − 3.7816 = 0.823 eV and 4.8295 − 3.5892 = 1.240 eV, so the hybrid's change is +0.417 eV. HSE06's gaps on the two meshes differ by |1.0410 − 1.2403| = 0.1993 eV.

Heavy atoms' orbitals make up part of the band edges, so r²SCAN was also run with spinors and spin–orbit coupling, self-consistently on a 2×2×1 mesh with the band edges' own points added. Without the coupling it gave edges that are already printed above. These are the edges with it, where each level holds one electron.

```
 k-point     1 :       0.0000    0.0000    0.0000
  band No.  band energies     occupation
    429       3.8010      1.00000
    430       3.8011      1.00000
    431       4.1309      1.00000
    432       4.1309      1.00000
    433       4.6331      0.00000
    434       4.6331      0.00000
    435       4.7621      0.00000
    436       4.7621      0.00000
 k-point     5 :       0.0000    0.3333    0.5000
  band No.  band energies     occupation
    429       3.7165      1.00000
    430       3.7693      1.00000
    431       3.9526      1.00000
    432       3.9924      1.00000
    433       4.5846      0.00000
    434       4.6141      0.00000
    435       4.7562      0.00000
    436       4.7777      0.00000
```

The gap goes from 4.5597 − 3.8101 = 0.750 eV to 4.5846 − 4.1309 = 0.454 eV, a change of -0.296 eV. Added to HSE06's gap, that gives 0.75 eV. The spectrum below leaves the coupling out.

#### Which transitions are allowed

A transition's oscillator strength along an axis is f = ΔE |r|² / (ħ²/2m), with r the dipole between its two states, read from VASP's file WAVEDER. It is added up over degenerate levels, for one spin. ħ²/2m is 3.810 eV Å². Here and below, physical constants are CODATA's. V1 is the highest filled band and C1 the lowest empty one. Here a transition counts as allowed if f reaches 0.05 along some axis, as forbidden if it stays under 0.001, and as weak in between. These are the lowest at the points of the further run, among those from at most the 11 highest filled bands to at most the 7 lowest empty ones, with r²SCAN+rVV10's own energies.

At (0.167, -0.167, 0.25):

| ΔE (eV) | From | To | r² along x, y, z (Å²) | f along x | f along y | f along z | Kind |
| --- | --- | --- | --- | --- | --- | --- | --- |
| 0.961 | V1 (Po p 70% and Zr d 21%) | C1 (Zr d 75% and Po p 10%) | 0.1592, 0.0324, 0.1243 | 0.0401 | 0.0082 | 0.0313 | weak |
| 1.062 | V1 (Po p 70% and Zr d 21%) | C2 (Zr d 80%) | 0.0253, 0.2240, 0.0498 | 0.0070 | 0.0624 | 0.0139 | allowed |
| 1.092 | V2 (Po p 61% and Zr d 29%) | C1 (Zr d 75% and Po p 10%) | 0.2805, 0.0135, 0.5000 | 0.0804 | 0.0039 | 0.1433 | allowed |
| 1.193 | V2 (Po p 61% and Zr d 29%) | C2 (Zr d 80%) | 0.1938, 0.0214, 0.2308 | 0.0607 | 0.0067 | 0.0723 | allowed |
| 1.239 | V1 (Po p 70% and Zr d 21%) | C3 (Zr d 84%) | 0.2280, 0.0264, 0.2396 | 0.0742 | 0.0086 | 0.0779 | allowed |
| 1.331 | V1 (Po p 70% and Zr d 21%) | C4 (Zr d 86%) | 0.0497, 0.0526, 0.1908 | 0.0174 | 0.0184 | 0.0667 | allowed |
| 1.371 | V2 (Po p 61% and Zr d 29%) | C3 (Zr d 84%) | 0.3764, 0.0486, 0.2879 | 0.1354 | 0.0175 | 0.1036 | allowed |
| 1.401 | V3 (Po p 63% and Zr d 27%) | C1 (Zr d 75% and Po p 10%) | 0.0064, 0.0523, 0.0179 | 0.0024 | 0.0192 | 0.0066 | weak |
| 1.463 | V2 (Po p 61% and Zr d 29%) | C4 (Zr d 86%) | 0.3632, 0.0382, 0.3097 | 0.1394 | 0.0146 | 0.1189 | allowed |
| 1.490 | V1 (Po p 70% and Zr d 21%) | C5 (Zr d 84%) | 0.0029, 0.0243, 0.0383 | 0.0011 | 0.0095 | 0.0150 | weak |
| 1.502 | V3 (Po p 63% and Zr d 27%) | C2 (Zr d 80%) | 0.1108, 0.0746, 0.0034 | 0.0437 | 0.0294 | 0.0013 | weak |
| 1.565 | V1 (Po p 70% and Zr d 21%) | C6 (Zr d 85% and F p 10%) | 0.0224, 0.0581, 0.0375 | 0.0092 | 0.0239 | 0.0154 | weak |

At Γ:

| ΔE (eV) | From | To | r² along x, y, z (Å²) | f along x | f along y | f along z | Kind |
| --- | --- | --- | --- | --- | --- | --- | --- |
| 0.745 | V1 (Po p 60% and Zr d 32%) | C1 (Zr d 66% and Po p 14%) | 0.9934, 0.1251, 0.1538 | 0.1942 | 0.0244 | 0.0301 | allowed |
| 0.792 | V2 (Po p 66% and Zr d 26%) | C1 (Zr d 66% and Po p 14%) | 1.2027, 0.1532, 0.0500 | 0.2499 | 0.0318 | 0.0104 | allowed |
| 0.907 | V1 (Po p 60% and Zr d 32%) | C2 (Zr d 79%) | 0.0726, 0.2199, 0.0812 | 0.0173 | 0.0523 | 0.0193 | allowed |
| 0.954 | V2 (Po p 66% and Zr d 26%) | C2 (Zr d 79%) | 0.0938, 0.3905, 0.0007 | 0.0235 | 0.0978 | 0.0002 | allowed |
| 1.103 | V1 (Po p 60% and Zr d 32%) | C3 (Zr d 85%) | 0.3836, 0.0422, 1.3621 | 0.1111 | 0.0122 | 0.3943 | allowed |
| 1.114 | V3 (Po p 71% and Zr d 23%) | C1 (Zr d 66% and Po p 14%) | 8.6144, 0.0030, 0.0005 | 2.5197 | 0.0009 | 0.0001 | allowed |
| 1.150 | V2 (Po p 66% and Zr d 26%) | C3 (Zr d 85%) | 0.1920, 0.0405, 0.3980 | 0.0579 | 0.0122 | 0.1201 | allowed |
| 1.241 | V1 (Po p 60% and Zr d 32%) | C4 (Zr d 86%) | 0.0541, 0.0177, 0.4862 | 0.0176 | 0.0057 | 0.1584 | allowed |
| 1.277 | V3 (Po p 71% and Zr d 23%) | C2 (Zr d 79%) | 1.2218, 0.0033, 0.0002 | 0.4093 | 0.0011 | 0.0001 | allowed |
| 1.288 | V2 (Po p 66% and Zr d 26%) | C4 (Zr d 86%) | 0.0844, 0.0167, 0.2212 | 0.0285 | 0.0056 | 0.0748 | allowed |
| 1.289 | V4 (Po p 62% and Zr d 28%) | C1 (Zr d 66% and Po p 14%) | 0.1218, 0.0040, 0.0036 | 0.0412 | 0.0014 | 0.0012 | weak |
| 1.394 | V1 (Po p 60% and Zr d 32%) | C5 (Zr d 86%) | 0.0059, 0.0000, 0.0000 | 0.0021 | 0.0000 | 0.0000 | weak |

At (0, 0.333, 0.5):

| ΔE (eV) | From | To | r² along x, y, z (Å²) | f along x | f along y | f along z | Kind |
| --- | --- | --- | --- | --- | --- | --- | --- |
| 0.760 | V1 (Po p 56% and Zr d 35%) | C1 (Zr d 68% and Po p 14%) | 3.4229, 0.0186, 0.0599 | 0.6828 | 0.0037 | 0.0120 | allowed |
| 0.946 | V1 (Po p 56% and Zr d 35%) | C2 (Zr d 78%) | 0.3178, 0.0028, 0.0097 | 0.0789 | 0.0007 | 0.0024 | allowed |
| 1.089 | V2 (Po p 65% and Zr d 27%) | C1 (Zr d 68% and Po p 14%) | 3.8767, 0.1869, 0.0212 | 1.1083 | 0.0534 | 0.0061 | allowed |
| 1.129 | V1 (Po p 56% and Zr d 35%) | C3 (Zr d 86%) | 0.0192, 0.0510, 1.4374 | 0.0057 | 0.0151 | 0.4260 | allowed |
| 1.148 | V3 (Po p 64% and Zr d 27%) | C1 (Zr d 68% and Po p 14%) | 3.2587, 0.0037, 0.0101 | 0.9819 | 0.0011 | 0.0031 | allowed |
| 1.234 | V1 (Po p 56% and Zr d 35%) | C4 (Zr d 86%) | 0.0837, 0.0552, 0.5402 | 0.0271 | 0.0179 | 0.1749 | allowed |
| 1.246 | V4 (Po p 66% and Zr d 23%) | C1 (Zr d 68% and Po p 14%) | 0.2024, 0.5711, 0.1236 | 0.0662 | 0.1868 | 0.0404 | allowed |
| 1.275 | V2 (Po p 65% and Zr d 27%) | C2 (Zr d 78%) | 0.5672, 0.0819, 0.0028 | 0.1898 | 0.0274 | 0.0009 | allowed |
| 1.334 | V3 (Po p 64% and Zr d 27%) | C2 (Zr d 78%) | 0.4218, 0.1653, 0.0086 | 0.1477 | 0.0579 | 0.0030 | allowed |
| 1.395 | V5 (Po p 61% and Zr d 33%) | C1 (Zr d 68% and Po p 14%) | 0.5043, 0.0371, 0.0145 | 0.1846 | 0.0136 | 0.0053 | allowed |
| 1.405 | V1 (Po p 56% and Zr d 35%) | C5 (Zr d 84%) | 0.4290, 0.0060, 0.0111 | 0.1582 | 0.0022 | 0.0041 | allowed |
| 1.432 | V4 (Po p 66% and Zr d 23%) | C2 (Zr d 78%) | 0.0334, 0.1579, 0.0366 | 0.0126 | 0.0594 | 0.0138 | allowed |

The lowest transition, at Γ, goes from Po p 60% and Zr d 32% to Zr d 66% and Po p 14%. It is allowed, with f = 0.194 along x.

#### The spectrum

These are rows of VASP's imaginary part, every 0.1 eV and then every 0.5, on the 3×3×2 mesh, from just under the gap, before any shift.

```
  frequency dependent IMAGINARY DIELECTRIC FUNCTION (independent particle, no local field effects) density-density
     E(ev)      X         Y         Z
    0.500000    0.000000    0.000000    0.000000
    0.600000    0.000000    0.000000    0.000000
    0.700000    0.000266    0.000046    0.000141
    0.800000    0.020904    0.003904    0.010469
    0.900000    0.256282    0.074569    0.144454
    1.000000    0.864348    0.472411    0.746319
    1.100000    2.320786    0.949605    1.704089
    1.200000    5.143303    1.782150    2.685253
    1.300000    5.971169    2.122620    4.076756
    1.400000    4.818776    1.511463    4.036426
    1.500000    5.723056    1.094419    2.527999
    1.600000    7.879241    0.891607    2.231583
    1.700000    6.757357    0.976279    2.834953
    1.800000    6.169766    1.244234    3.801689
    1.900000    5.588252    1.716115    5.514931
    2.000000    4.678189    1.867288    6.440066
    2.100000    4.583920    1.795935    6.876424
    2.200000    5.782091    2.364614    6.847324
    2.300000    7.334530    2.630881    6.234525
    2.400000    7.051878    2.496066    5.725012
    2.500000    4.859152    2.924646    5.543043
    2.600000    4.336382    3.592753    5.111072
    2.700000    4.142902    3.918252    4.637440
    2.800000    4.575087    3.750196    5.013410
    2.900000    5.917187    3.914280    5.614396
    3.000000    6.897359    4.628328    5.693541
    3.100000    8.151500    4.821015    6.059067
    3.200000    9.171640    4.741104    6.614813
    3.300000    9.339079    4.876670    7.527782
    3.400000    8.905348    5.268184    8.021787
    3.500000    7.789606    5.838202    7.034497
    3.600000    6.752725    6.149339    6.391030
    3.700000    6.971878    6.531577    6.281438
    3.800000    6.918656    7.051865    6.659598
    3.900000    6.311312    6.382872    6.411556
    4.000000    5.728171    6.074299    6.484060
    4.100000    5.511347    6.222145    7.485295
    4.200000    5.673602    5.992919    7.820118
    4.300000    5.582704    6.460419    6.518140
    4.400000    4.866913    6.668710    5.324819
    4.500000    4.391718    6.183589    4.880849
    4.600000    4.416343    5.943733    4.551332
    4.700000    4.048317    5.665821    4.338929
    4.800000    3.538922    5.374661    4.322654
    4.900000    3.744407    5.325439    4.275979
    5.000000    3.908742    5.075313    4.059857
    5.100000    3.657136    4.906575    4.235310
    5.200000    3.212054    4.818138    4.115242
    5.300000    2.898782    4.833703    3.604941
    5.400000    2.542061    4.520275    3.700079
    5.500000    2.633266    4.510483    3.832598
    5.600000    2.782209    4.197088    3.425078
    5.700000    2.474789    3.722971    3.192902
    5.800000    2.276879    3.493340    3.492668
    5.900000    2.257816    3.128702    3.568819
    6.000000    2.012263    2.730861    3.178992
    6.100000    1.659962    2.664772    2.943407
    6.200000    1.634192    2.731256    2.673021
    6.300000    1.704576    2.936244    2.624810
    6.400000    1.525908    2.961519    2.390362
    6.500000    1.439815    2.973788    2.255759
    6.600000    1.447934    2.788283    2.137379
    6.700000    1.378442    2.687206    2.259056
    6.800000    1.491597    2.623642    2.357406
    6.900000    1.769428    2.451495    2.366192
    7.000000    2.166186    2.388622    2.427277
    7.100000    2.528421    2.464311    2.475360
    7.200000    1.781038    2.733025    2.698231
    7.300000    1.736533    2.506841    2.605403
    7.400000    2.221407    2.244039    2.546327
    7.500000    2.369673    2.294962    2.320828
    7.600000    2.788051    2.569818    2.526223
    7.700000    2.891584    2.648602    2.761000
    7.800000    3.068823    2.490464    2.950269
    7.900000    3.705342    2.548405    3.230392
    8.000000    4.013031    2.594155    3.178202
    8.100000    3.456018    2.726033    2.981987
    8.200000    3.230349    2.801522    3.014294
    8.300000    3.783602    2.994747    3.264396
    8.400000    4.003037    3.172597    3.177318
    8.500000    4.039041    3.393778    3.289001
    8.600000    3.805526    3.524030    3.261319
    8.700000    3.879950    3.646860    3.122882
    8.800000    3.991885    3.478183    3.171554
    8.900000    3.881898    3.392854    3.156861
    9.000000    3.567867    3.486129    3.188366
    9.100000    3.275307    3.448113    3.391935
    9.200000    3.199568    3.318567    3.390161
    9.300000    3.208390    3.262357    3.327523
    9.400000    3.185622    3.041161    3.264575
    9.500000    3.121586    3.277001    3.036364
    9.600000    2.917221    3.459111    2.900268
    9.700000    2.826699    3.243753    2.855074
    9.800000    2.789668    3.122664    3.021394
    9.900000    2.628938    3.085009    2.906986
   10.000000    2.610551    3.199614    2.706174
   10.100000    2.690136    3.204772    2.631619
   10.200000    2.667080    3.190510    2.701278
   10.300000    2.622176    3.170191    2.640367
   10.400000    2.643683    3.164391    2.610227
   10.500000    2.712719    3.018163    2.700655
   10.600000    2.822669    2.976856    2.625155
   10.700000    2.731021    2.902853    2.543036
   11.000000    2.206255    2.432951    2.401563
   11.500000    1.902978    2.073424    1.876470
   12.000000    1.513999    1.548679    1.697354
   12.500000    1.425697    1.213217    1.185237
   13.000000    1.242213    0.956170    0.921986
   13.500000    0.952855    0.874419    0.846993
   14.000000    0.745738    0.769870    0.735956
   14.500000    0.705391    0.688878    0.663787
   15.000000    0.651126    0.720875    0.721059
   15.500000    0.677516    0.619982    0.620947
   16.000000    0.594008    0.559221    0.630879
   16.500000    0.538378    0.527043    0.567597
   17.000000    0.527206    0.485433    0.514626
   17.500000    0.498911    0.466723    0.476746
   18.000000    0.460363    0.446408    0.440518
   18.500000    0.443859    0.446811    0.436108
   19.000000    0.427516    0.453076    0.428665
   19.500000    0.421550    0.427150    0.440898
   20.000000    0.436376    0.432310    0.450132
   20.500000    0.450659    0.462936    0.432778
   21.000000    0.451096    0.429601    0.430151
   21.500000    0.469464    0.439993    0.429348
   22.000000    0.492590    0.464031    0.458886
   22.500000    0.513889    0.466689    0.453697
```

Every transition under 30 eV was moved up by the 0.312 eV that brings the gap to HSE06's, with its dipole kept, and ε₁ was found again. That takes the mean static permittivity from 7.69 to 7.08, with principal values from 6.00 to 7.90.

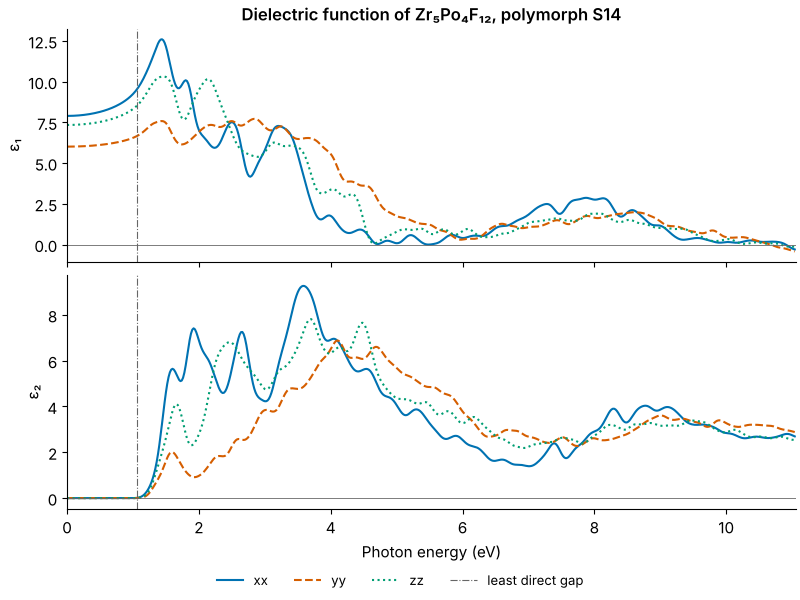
The real (top) and imaginary (bottom) diagonal parts of the dielectric tensor from independent transitions in r²SCAN+rVV10, moved up by 0.31 eV to HSE06's gap, smoothed by 0.05 eV.

The table gives the tensor that results, in the axes above, each value as a mean over 0.02 eV. The complex index is n + ik = √ε, the absorption coefficient is α = 4πk/λ, and the reflectance face on is |(√ε − 1)/(√ε + 1)|². In the table n, k and α are those of the mean of the tensor's diagonal, and R is the mean over its three principal polarisations.

| Energy (eV) | ε₁ xx | ε₁ yy | ε₁ zz | ε₁ xy | ε₁ xz | ε₁ yz | ε₂ xx | ε₂ yy | ε₂ zz | ε₂ xy | ε₂ xz | ε₂ yz | n | k | α (1/µm) | R (%) |
| --- | --- | --- | --- | --- | --- | --- | --- | --- | --- | --- | --- | --- | --- | --- | --- | --- |
| 0.0 | 7.90 | 6.01 | 7.34 | 0.04 | -0.02 | 0.09 | 0.00 | 0.00 | 0.00 | 0.00 | 0.00 | 0.00 | 2.661 | 0.000 | 0.00 | 20.5 |
| 0.1 | 7.91 | 6.02 | 7.35 | 0.04 | -0.02 | 0.09 | 0.00 | 0.00 | 0.00 | 0.00 | 0.00 | 0.00 | 2.663 | 0.000 | 0.00 | 20.5 |
| 0.2 | 7.93 | 6.03 | 7.37 | 0.04 | -0.02 | 0.09 | 0.00 | 0.00 | 0.00 | 0.00 | 0.00 | 0.00 | 2.666 | 0.000 | 0.00 | 20.6 |
| 0.3 | 7.98 | 6.05 | 7.40 | 0.04 | -0.02 | 0.09 | 0.00 | 0.00 | 0.00 | 0.00 | 0.00 | 0.00 | 2.673 | 0.000 | 0.00 | 20.6 |
| 0.4 | 8.05 | 6.08 | 7.46 | 0.04 | -0.02 | 0.09 | 0.00 | 0.00 | 0.00 | 0.00 | 0.00 | 0.00 | 2.682 | 0.000 | 0.00 | 20.8 |
| 0.5 | 8.14 | 6.12 | 7.53 | 0.04 | -0.02 | 0.09 | 0.00 | 0.00 | 0.00 | 0.00 | 0.00 | 0.00 | 2.695 | 0.000 | 0.00 | 20.9 |
| 0.6 | 8.26 | 6.17 | 7.62 | 0.04 | -0.02 | 0.09 | 0.00 | 0.00 | 0.00 | 0.00 | 0.00 | 0.00 | 2.711 | 0.000 | 0.00 | 21.1 |
| 0.7 | 8.42 | 6.23 | 7.73 | 0.05 | -0.02 | 0.09 | 0.00 | 0.00 | 0.00 | 0.00 | 0.00 | 0.00 | 2.731 | 0.000 | 0.00 | 21.4 |
| 0.8 | 8.62 | 6.31 | 7.87 | 0.05 | -0.03 | 0.08 | 0.00 | 0.00 | 0.00 | 0.00 | 0.00 | 0.00 | 2.757 | 0.000 | 0.00 | 21.7 |
| 0.9 | 8.87 | 6.41 | 8.06 | 0.05 | -0.03 | 0.08 | 0.00 | 0.00 | 0.00 | 0.00 | 0.00 | 0.00 | 2.790 | 0.000 | 0.00 | 22.2 |
| 1.0 | 9.22 | 6.54 | 8.31 | 0.06 | -0.03 | 0.06 | 0.00 | 0.00 | 0.00 | 0.00 | 0.00 | 0.00 | 2.833 | 0.000 | 0.00 | 22.7 |
| 1.1 | 9.73 | 6.74 | 8.66 | 0.06 | -0.02 | 0.02 | 0.01 | 0.00 | 0.01 | 0.00 | 0.00 | 0.00 | 2.894 | 0.001 | 0.02 | 23.5 |
| 1.2 | 10.52 | 7.06 | 9.23 | 0.06 | 0.00 | -0.05 | 0.20 | 0.06 | 0.11 | 0.00 | 0.03 | -0.05 | 2.989 | 0.021 | 0.26 | 24.7 |
| 1.3 | 11.48 | 7.46 | 9.96 | 0.07 | -0.03 | -0.10 | 0.76 | 0.42 | 0.63 | -0.04 | 0.14 | -0.22 | 3.105 | 0.097 | 1.28 | 26.1 |
| 1.4 | 12.67 | 7.55 | 10.30 | 0.23 | -0.27 | 0.00 | 2.13 | 0.90 | 1.60 | -0.06 | 0.21 | -0.44 | 3.199 | 0.242 | 3.43 | 27.3 |
| 1.5 | 12.42 | 7.61 | 10.36 | 0.25 | -0.57 | 0.29 | 4.86 | 1.65 | 2.57 | 0.25 | -0.07 | -0.68 | 3.217 | 0.470 | 7.15 | 28.2 |
| 1.6 | 10.25 | 6.66 | 9.82 | -0.03 | -0.36 | 0.92 | 5.88 | 2.15 | 3.94 | 0.21 | -0.62 | -0.43 | 3.056 | 0.653 | 10.58 | 27.2 |
| 1.7 | 9.30 | 6.11 | 8.00 | 0.00 | 0.18 | 0.76 | 4.99 | 1.61 | 4.18 | 0.15 | -0.55 | 0.25 | 2.863 | 0.628 | 10.81 | 24.9 |
| 1.8 | 10.49 | 6.18 | 7.51 | -0.06 | 0.26 | 0.29 | 5.52 | 1.14 | 2.67 | 0.16 | -0.30 | 0.14 | 2.890 | 0.538 | 9.81 | 24.6 |
| 1.9 | 8.80 | 6.52 | 8.70 | -0.12 | 0.30 | 0.41 | 7.84 | 0.89 | 2.18 | 0.06 | -0.18 | -0.22 | 2.899 | 0.627 | 12.08 | 26.0 |
| 2.0 | 6.81 | 6.93 | 9.48 | 0.02 | 0.23 | 0.78 | 6.79 | 0.95 | 2.75 | 0.03 | -0.01 | -0.25 | 2.849 | 0.614 | 12.44 | 25.8 |
| 2.1 | 6.55 | 7.27 | 10.19 | -0.04 | 0.14 | 1.14 | 6.24 | 1.21 | 3.68 | 0.14 | -0.09 | 0.03 | 2.900 | 0.639 | 13.61 | 26.3 |
| 2.2 | 5.89 | 7.39 | 10.09 | -0.09 | 0.30 | 1.25 | 5.70 | 1.65 | 5.35 | 0.10 | 0.11 | 0.59 | 2.886 | 0.734 | 16.36 | 26.5 |
| 2.3 | 5.99 | 7.18 | 8.92 | -0.16 | -0.29 | 0.89 | 4.77 | 1.89 | 6.38 | 0.08 | 0.15 | 0.95 | 2.821 | 0.770 | 17.95 | 25.7 |
| 2.4 | 7.04 | 7.32 | 7.93 | -0.20 | 0.00 | 0.72 | 4.47 | 1.77 | 6.74 | -0.01 | -0.56 | 1.02 | 2.831 | 0.764 | 18.58 | 26.0 |
| 2.5 | 7.66 | 7.70 | 6.82 | -0.18 | 0.44 | 0.61 | 5.60 | 2.26 | 6.86 | -0.17 | -0.24 | 1.33 | 2.852 | 0.860 | 21.80 | 27.1 |
| 2.6 | 7.03 | 7.27 | 5.94 | 0.04 | 0.42 | 0.01 | 7.14 | 2.67 | 6.38 | -0.25 | -0.05 | 1.53 | 2.773 | 0.973 | 25.63 | 27.5 |
| 2.7 | 4.62 | 7.38 | 5.63 | 0.16 | 0.37 | -0.33 | 7.29 | 2.47 | 5.82 | -0.04 | 0.11 | 1.19 | 2.619 | 0.992 | 27.14 | 26.9 |
| 2.8 | 3.99 | 7.71 | 5.47 | 0.01 | 0.25 | -0.46 | 5.07 | 2.84 | 5.52 | 0.05 | 0.11 | 0.99 | 2.549 | 0.879 | 24.94 | 24.9 |
| 2.9 | 5.09 | 7.72 | 5.34 | 0.02 | 0.32 | -0.41 | 4.36 | 3.52 | 5.16 | -0.09 | 0.08 | 0.77 | 2.598 | 0.837 | 24.60 | 24.3 |
| 3.0 | 5.70 | 7.19 | 5.62 | 0.17 | 0.41 | -0.36 | 4.18 | 3.91 | 4.66 | 0.14 | 0.26 | 0.80 | 2.614 | 0.813 | 24.72 | 24.0 |
| 3.1 | 6.92 | 6.93 | 6.29 | -0.27 | 0.21 | -0.43 | 4.44 | 3.77 | 4.92 | 0.21 | 0.48 | 0.86 | 2.714 | 0.806 | 25.33 | 25.0 |
| 3.2 | 7.36 | 7.26 | 6.22 | -0.30 | -0.01 | -0.57 | 5.80 | 3.83 | 5.59 | -0.28 | 0.36 | 0.97 | 2.788 | 0.910 | 29.50 | 26.8 |
| 3.3 | 7.14 | 7.21 | 6.00 | 0.07 | -0.01 | -1.01 | 6.79 | 4.58 | 5.68 | -0.41 | 0.25 | 0.87 | 2.796 | 1.017 | 34.02 | 27.9 |
| 3.4 | 6.82 | 6.64 | 6.10 | 0.43 | 0.14 | -1.09 | 7.97 | 4.83 | 6.03 | -0.16 | 0.26 | 0.35 | 2.791 | 1.125 | 38.76 | 28.7 |
| 3.5 | 5.56 | 6.44 | 6.01 | 0.13 | -0.04 | -0.78 | 9.11 | 4.74 | 6.57 | 0.37 | 0.54 | 0.19 | 2.746 | 1.239 | 43.95 | 29.5 |
| 3.6 | 3.98 | 6.54 | 5.64 | -0.38 | -0.28 | -0.73 | 9.34 | 4.86 | 7.40 | -0.09 | 0.31 | 0.34 | 2.681 | 1.343 | 48.99 | 30.6 |
| 3.7 | 2.59 | 6.54 | 4.33 | 0.17 | -0.18 | -0.91 | 8.96 | 5.26 | 8.02 | -0.52 | 0.23 | 0.40 | 2.564 | 1.445 | 54.20 | 31.6 |
| 3.8 | 1.51 | 6.36 | 3.14 | 0.51 | -0.22 | -1.21 | 7.96 | 5.78 | 7.19 | -0.06 | 0.32 | 0.21 | 2.404 | 1.451 | 55.89 | 31.3 |
| 3.9 | 1.61 | 5.88 | 3.13 | 0.31 | -0.49 | -1.24 | 6.84 | 6.13 | 6.44 | 0.21 | 0.22 | -0.25 | 2.335 | 1.384 | 54.72 | 29.6 |
| 4.0 | 1.89 | 5.65 | 3.43 | 0.15 | -0.38 | -1.00 | 6.93 | 6.47 | 6.24 | 0.29 | -0.12 | -0.47 | 2.362 | 1.386 | 56.20 | 29.3 |
| 4.1 | 1.25 | 4.77 | 3.33 | -0.08 | -0.21 | -0.89 | 6.94 | 7.03 | 6.64 | 0.29 | -0.03 | -0.68 | 2.309 | 1.488 | 61.83 | 30.5 |
| 4.2 | 0.78 | 3.80 | 2.85 | -0.21 | -0.34 | -0.43 | 6.42 | 6.47 | 6.47 | 0.08 | -0.08 | -0.88 | 2.167 | 1.489 | 63.39 | 29.8 |
| 4.3 | 0.67 | 3.93 | 3.13 | -0.14 | -0.18 | -0.07 | 5.80 | 6.05 | 6.40 | -0.17 | -0.30 | -0.55 | 2.143 | 1.419 | 61.84 | 28.7 |
| 4.4 | 0.91 | 3.70 | 2.96 | 0.14 | 0.08 | -0.15 | 5.47 | 6.19 | 7.35 | -0.20 | -0.14 | -0.26 | 2.162 | 1.465 | 65.35 | 29.3 |
| 4.5 | 0.92 | 3.60 | 1.44 | 0.20 | -0.05 | -0.26 | 5.64 | 6.00 | 7.83 | -0.03 | 0.03 | -0.20 | 2.094 | 1.549 | 70.66 | 30.5 |
| 4.6 | 0.38 | 3.58 | 0.05 | 0.18 | -0.11 | -0.44 | 5.64 | 6.40 | 6.73 | 0.04 | 0.01 | -0.18 | 1.967 | 1.590 | 74.15 | 31.7 |
| 4.7 | -0.06 | 2.82 | 0.09 | 0.21 | -0.23 | -0.57 | 4.96 | 6.69 | 5.44 | 0.00 | -0.08 | -0.51 | 1.834 | 1.553 | 74.00 | 31.0 |
| 4.8 | 0.20 | 2.15 | 0.40 | 0.30 | -0.07 | -0.19 | 4.44 | 6.28 | 4.93 | 0.21 | -0.19 | -0.77 | 1.762 | 1.480 | 72.00 | 28.7 |
| 4.9 | 0.24 | 1.97 | 0.56 | 0.09 | -0.03 | 0.14 | 4.43 | 5.93 | 4.58 | 0.32 | -0.13 | -0.50 | 1.731 | 1.439 | 71.44 | 27.7 |
| 5.0 | 0.03 | 1.72 | 0.80 | 0.01 | 0.00 | 0.00 | 4.08 | 5.69 | 4.34 | 0.28 | -0.09 | -0.30 | 1.678 | 1.402 | 71.06 | 27.0 |
| 5.1 | 0.25 | 1.65 | 0.96 | -0.12 | -0.02 | 0.10 | 3.58 | 5.40 | 4.32 | 0.27 | -0.08 | -0.41 | 1.656 | 1.338 | 69.16 | 25.3 |
| 5.2 | 0.67 | 1.53 | 0.90 | -0.16 | 0.01 | 0.25 | 3.70 | 5.34 | 4.30 | 0.14 | -0.02 | -0.10 | 1.673 | 1.329 | 70.03 | 24.9 |
| 5.3 | 0.41 | 1.33 | 0.92 | -0.15 | -0.16 | -0.06 | 3.94 | 5.12 | 4.09 | 0.07 | -0.05 | 0.07 | 1.637 | 1.339 | 71.91 | 25.3 |
| 5.4 | 0.05 | 1.25 | 1.02 | -0.08 | -0.04 | -0.10 | 3.69 | 4.91 | 4.19 | 0.03 | -0.24 | -0.11 | 1.598 | 1.334 | 73.02 | 25.4 |
| 5.5 | -0.01 | 1.26 | 0.63 | -0.11 | 0.09 | -0.05 | 3.25 | 4.83 | 4.15 | 0.07 | -0.12 | -0.01 | 1.541 | 1.322 | 73.72 | 25.3 |
| 5.6 | 0.05 | 0.99 | 0.68 | -0.12 | 0.04 | -0.14 | 2.94 | 4.85 | 3.62 | -0.06 | -0.06 | 0.15 | 1.487 | 1.280 | 72.63 | 24.2 |
| 5.7 | 0.27 | 0.85 | 1.01 | 0.04 | 0.00 | -0.56 | 2.57 | 4.54 | 3.68 | -0.06 | -0.07 | 0.23 | 1.479 | 1.216 | 70.26 | 22.6 |
| 5.8 | 0.62 | 0.68 | 0.77 | 0.05 | -0.01 | -0.86 | 2.60 | 4.54 | 3.86 | 0.07 | -0.13 | -0.30 | 1.487 | 1.233 | 72.50 | 23.1 |
| 5.9 | 0.56 | 0.35 | 0.54 | -0.02 | 0.12 | -0.52 | 2.77 | 4.24 | 3.48 | 0.09 | -0.17 | -0.71 | 1.417 | 1.234 | 73.79 | 23.2 |
| 6.0 | 0.35 | 0.28 | 0.83 | -0.01 | 0.18 | -0.23 | 2.54 | 3.74 | 3.20 | 0.08 | 0.00 | -0.69 | 1.358 | 1.164 | 70.81 | 21.4 |
| 6.1 | 0.50 | 0.38 | 1.03 | -0.10 | 0.04 | -0.13 | 2.29 | 3.52 | 3.47 | 0.12 | 0.05 | -0.64 | 1.377 | 1.122 | 69.40 | 20.1 |
| 6.2 | 0.57 | 0.33 | 0.63 | -0.11 | 0.00 | -0.02 | 2.25 | 3.19 | 3.58 | -0.01 | -0.01 | -0.68 | 1.333 | 1.127 | 70.84 | 20.3 |
| 6.3 | 0.49 | 0.53 | 0.44 | -0.05 | 0.02 | 0.13 | 2.05 | 2.79 | 3.20 | 0.01 | -0.04 | -0.62 | 1.267 | 1.058 | 67.56 | 18.7 |
| 6.4 | 0.65 | 0.94 | 0.45 | -0.05 | 0.00 | 0.21 | 1.69 | 2.65 | 2.98 | 0.01 | -0.08 | -0.52 | 1.268 | 0.961 | 62.37 | 16.1 |
| 6.5 | 1.03 | 1.14 | 0.52 | -0.06 | 0.10 | 0.19 | 1.60 | 2.72 | 2.68 | 0.04 | -0.09 | -0.39 | 1.304 | 0.896 | 59.00 | 14.5 |
| 6.6 | 1.15 | 1.34 | 0.70 | -0.11 | 0.08 | 0.16 | 1.72 | 2.90 | 2.59 | -0.03 | -0.01 | -0.44 | 1.358 | 0.884 | 59.16 | 14.2 |
| 6.7 | 1.15 | 1.13 | 0.67 | -0.02 | 0.09 | 0.24 | 1.57 | 2.99 | 2.44 | -0.08 | -0.04 | -0.38 | 1.326 | 0.879 | 59.72 | 14.0 |
| 6.8 | 1.43 | 1.14 | 0.93 | 0.01 | 0.11 | 0.16 | 1.44 | 2.96 | 2.25 | -0.03 | 0.01 | -0.32 | 1.355 | 0.819 | 56.43 | 12.8 |
| 6.9 | 1.59 | 0.96 | 1.08 | 0.01 | 0.12 | 0.12 | 1.46 | 2.83 | 2.18 | -0.01 | 0.02 | -0.44 | 1.357 | 0.794 | 55.56 | 12.4 |
| 7.0 | 1.82 | 1.09 | 1.37 | 0.02 | 0.09 | 0.27 | 1.37 | 2.67 | 2.23 | 0.00 | 0.12 | -0.55 | 1.405 | 0.743 | 52.71 | 11.7 |
| 7.1 | 2.19 | 1.09 | 1.40 | -0.01 | -0.06 | 0.46 | 1.45 | 2.63 | 2.37 | 0.03 | 0.10 | -0.49 | 1.452 | 0.741 | 53.33 | 12.5 |
| 7.2 | 2.42 | 1.14 | 1.47 | -0.04 | -0.04 | 0.58 | 1.74 | 2.47 | 2.38 | 0.00 | -0.04 | -0.36 | 1.490 | 0.737 | 53.75 | 12.8 |
| 7.3 | 2.56 | 1.30 | 1.51 | -0.01 | 0.04 | 0.65 | 2.09 | 2.40 | 2.43 | -0.02 | -0.03 | -0.13 | 1.535 | 0.752 | 55.66 | 13.4 |
| 7.4 | 2.10 | 1.51 | 1.62 | -0.03 | 0.05 | 0.51 | 2.55 | 2.46 | 2.47 | -0.04 | -0.02 | 0.03 | 1.548 | 0.806 | 60.43 | 13.7 |
| 7.5 | 1.78 | 1.45 | 1.55 | 0.07 | 0.10 | 0.39 | 1.87 | 2.71 | 2.68 | -0.11 | 0.01 | 0.06 | 1.498 | 0.808 | 61.44 | 13.3 |
| 7.6 | 2.51 | 1.19 | 1.46 | 0.17 | 0.08 | 0.34 | 1.69 | 2.54 | 2.58 | 0.04 | 0.12 | 0.04 | 1.511 | 0.751 | 57.82 | 13.0 |
| 7.7 | 2.76 | 1.38 | 1.44 | 0.09 | -0.03 | 0.26 | 2.17 | 2.25 | 2.55 | 0.15 | 0.11 | 0.06 | 1.556 | 0.748 | 58.38 | 12.9 |
| 7.8 | 2.80 | 1.67 | 1.55 | -0.03 | -0.05 | 0.27 | 2.34 | 2.29 | 2.35 | 0.18 | 0.07 | -0.06 | 1.593 | 0.730 | 57.73 | 12.7 |
| 7.9 | 2.90 | 1.80 | 1.90 | -0.11 | -0.09 | 0.37 | 2.73 | 2.53 | 2.48 | 0.10 | 0.04 | 0.00 | 1.672 | 0.771 | 61.77 | 13.9 |
| 8.0 | 2.71 | 1.62 | 1.87 | -0.09 | -0.11 | 0.36 | 2.91 | 2.65 | 2.75 | 0.02 | -0.03 | 0.05 | 1.662 | 0.833 | 67.55 | 14.9 |
| 8.1 | 2.85 | 1.64 | 1.95 | -0.06 | -0.04 | 0.35 | 3.06 | 2.51 | 2.91 | 0.05 | -0.14 | 0.09 | 1.687 | 0.837 | 68.73 | 15.0 |
| 8.2 | 2.81 | 1.75 | 1.72 | -0.11 | 0.08 | 0.40 | 3.65 | 2.54 | 3.22 | 0.02 | -0.08 | 0.09 | 1.712 | 0.916 | 76.12 | 16.5 |
| 8.3 | 2.10 | 1.85 | 1.46 | -0.08 | 0.05 | 0.44 | 4.02 | 2.59 | 3.18 | -0.03 | -0.02 | 0.27 | 1.663 | 0.982 | 82.58 | 17.4 |
| 8.4 | 1.59 | 1.89 | 1.33 | -0.07 | 0.04 | 0.26 | 3.50 | 2.71 | 3.02 | -0.02 | -0.02 | 0.33 | 1.593 | 0.966 | 82.25 | 16.8 |
| 8.5 | 2.00 | 1.96 | 1.55 | -0.09 | 0.06 | 0.30 | 3.20 | 2.78 | 2.98 | -0.07 | -0.03 | 0.28 | 1.634 | 0.915 | 78.79 | 16.0 |
| 8.6 | 2.17 | 1.99 | 1.45 | -0.01 | 0.12 | 0.32 | 3.71 | 2.98 | 3.26 | -0.11 | 0.01 | 0.52 | 1.684 | 0.985 | 85.82 | 17.6 |
| 8.7 | 1.80 | 1.97 | 1.27 | 0.03 | 0.03 | 0.01 | 3.99 | 3.15 | 3.19 | -0.02 | 0.15 | 0.64 | 1.660 | 1.036 | 91.37 | 18.4 |
| 8.8 | 1.41 | 1.84 | 1.26 | -0.01 | -0.14 | -0.21 | 4.07 | 3.39 | 3.28 | -0.03 | 0.03 | 0.51 | 1.641 | 1.090 | 97.26 | 19.6 |
| 8.9 | 1.14 | 1.68 | 1.05 | 0.02 | -0.07 | -0.31 | 3.81 | 3.49 | 3.26 | -0.02 | -0.13 | 0.37 | 1.588 | 1.109 | 100.08 | 20.0 |
| 9.0 | 1.21 | 1.43 | 1.01 | -0.03 | 0.08 | -0.37 | 3.84 | 3.65 | 3.14 | -0.01 | -0.14 | 0.23 | 1.576 | 1.125 | 102.62 | 20.2 |
| 9.1 | 0.91 | 1.13 | 1.03 | -0.02 | 0.14 | -0.39 | 4.01 | 3.51 | 3.18 | -0.11 | -0.07 | 0.06 | 1.538 | 1.159 | 106.92 | 21.0 |
| 9.2 | 0.54 | 1.14 | 0.94 | 0.15 | 0.16 | -0.24 | 3.89 | 3.39 | 3.17 | -0.12 | 0.00 | -0.08 | 1.494 | 1.166 | 108.75 | 21.2 |
| 9.3 | 0.29 | 1.08 | 0.98 | 0.19 | 0.13 | -0.14 | 3.60 | 3.47 | 3.15 | 0.09 | 0.07 | 0.02 | 1.463 | 1.165 | 109.81 | 21.4 |
| 9.4 | 0.31 | 0.87 | 0.94 | 0.03 | 0.09 | -0.28 | 3.30 | 3.45 | 3.35 | 0.16 | 0.09 | 0.03 | 1.439 | 1.169 | 111.37 | 21.5 |
| 9.5 | 0.39 | 0.81 | 0.68 | -0.03 | 0.07 | -0.28 | 3.19 | 3.32 | 3.40 | 0.09 | 0.10 | -0.14 | 1.413 | 1.170 | 112.69 | 21.6 |
| 9.6 | 0.42 | 0.69 | 0.53 | -0.03 | 0.02 | -0.15 | 3.21 | 3.29 | 3.35 | 0.06 | 0.15 | -0.23 | 1.392 | 1.179 | 114.73 | 21.8 |
| 9.7 | 0.29 | 0.72 | 0.31 | -0.04 | -0.06 | -0.05 | 3.20 | 3.06 | 3.30 | 0.05 | 0.11 | -0.15 | 1.352 | 1.178 | 115.84 | 21.9 |
| 9.8 | 0.19 | 0.94 | 0.20 | -0.06 | -0.04 | -0.10 | 3.12 | 3.24 | 3.05 | 0.05 | 0.02 | -0.12 | 1.344 | 1.167 | 115.94 | 21.9 |
| 9.9 | 0.08 | 0.63 | 0.23 | -0.08 | 0.01 | -0.11 | 2.94 | 3.45 | 2.91 | 0.01 | 0.04 | -0.22 | 1.310 | 1.184 | 118.81 | 22.4 |
| 10.0 | 0.17 | 0.43 | 0.34 | -0.04 | -0.02 | 0.07 | 2.83 | 3.26 | 2.85 | -0.05 | 0.04 | -0.25 | 1.287 | 1.157 | 117.29 | 21.6 |
| 10.1 | 0.12 | 0.42 | 0.30 | 0.04 | 0.00 | 0.12 | 2.81 | 3.14 | 3.01 | -0.01 | 0.01 | -0.08 | 1.281 | 1.166 | 119.41 | 22.0 |
| 10.2 | 0.11 | 0.45 | 0.06 | 0.00 | 0.02 | -0.02 | 2.65 | 3.09 | 2.93 | 0.07 | 0.06 | 0.00 | 1.246 | 1.160 | 119.90 | 22.1 |
| 10.3 | 0.23 | 0.45 | 0.03 | -0.07 | -0.03 | -0.11 | 2.60 | 3.19 | 2.72 | 0.06 | 0.06 | -0.11 | 1.242 | 1.142 | 119.25 | 21.7 |
| 10.4 | 0.26 | 0.31 | 0.13 | -0.10 | -0.06 | -0.05 | 2.68 | 3.21 | 2.63 | -0.01 | 0.00 | -0.20 | 1.241 | 1.144 | 120.60 | 21.6 |
| 10.5 | 0.17 | 0.20 | 0.13 | -0.04 | 0.02 | 0.01 | 2.68 | 3.20 | 2.71 | -0.08 | -0.05 | -0.24 | 1.232 | 1.162 | 123.67 | 22.2 |
| 10.6 | 0.16 | 0.09 | 0.04 | 0.04 | 0.06 | 0.10 | 2.61 | 3.16 | 2.65 | -0.05 | 0.02 | -0.23 | 1.205 | 1.164 | 125.08 | 22.4 |
| 10.7 | 0.19 | -0.04 | 0.09 | 0.04 | 0.05 | 0.11 | 2.63 | 3.17 | 2.60 | 0.03 | 0.06 | -0.16 | 1.200 | 1.167 | 126.53 | 22.5 |
| 10.8 | 0.16 | -0.19 | 0.05 | -0.02 | 0.03 | 0.10 | 2.70 | 3.03 | 2.70 | 0.04 | 0.09 | -0.20 | 1.187 | 1.184 | 129.58 | 23.2 |
| 10.9 | 0.03 | -0.24 | -0.13 | -0.02 | -0.03 | 0.16 | 2.82 | 2.98 | 2.64 | 0.02 | 0.09 | -0.21 | 1.163 | 1.210 | 133.65 | 24.2 |
| 11.0 | -0.27 | -0.39 | -0.13 | -0.03 | -0.06 | 0.22 | 2.76 | 2.92 | 2.53 | 0.01 | 0.05 | -0.19 | 1.115 | 1.227 | 136.83 | 25.3 |
| 11.5 | -0.37 | -0.55 | -0.44 | 0.00 | -0.01 | 0.26 | 2.20 | 2.39 | 2.32 | -0.05 | 0.07 | 0.04 | 0.973 | 1.182 | 137.81 | 26.5 |
| 12.0 | -0.42 | -0.61 | -0.46 | -0.01 | -0.01 | 0.23 | 1.79 | 1.89 | 1.63 | 0.04 | 0.01 | 0.14 | 0.819 | 1.080 | 131.33 | 27.0 |
| 12.5 | -0.20 | -0.59 | -0.51 | -0.05 | -0.04 | 0.00 | 1.54 | 1.55 | 1.73 | 0.00 | -0.01 | 0.18 | 0.784 | 1.024 | 129.74 | 26.0 |
| 13.0 | -0.26 | -0.40 | -0.46 | -0.03 | -0.03 | -0.07 | 1.35 | 1.15 | 1.07 | 0.01 | 0.00 | 0.09 | 0.661 | 0.901 | 118.72 | 26.3 |
| 13.5 | -0.29 | -0.22 | -0.21 | -0.04 | -0.02 | -0.03 | 1.05 | 0.98 | 0.87 | -0.01 | 0.01 | 0.01 | 0.616 | 0.786 | 107.54 | 23.7 |
| 14.0 | -0.18 | -0.09 | -0.01 | -0.02 | -0.04 | 0.02 | 0.87 | 0.82 | 0.79 | -0.06 | -0.02 | 0.00 | 0.608 | 0.681 | 96.56 | 20.3 |
| 14.5 | 0.02 | 0.05 | 0.10 | 0.00 | -0.01 | 0.03 | 0.71 | 0.73 | 0.76 | -0.02 | -0.01 | 0.02 | 0.630 | 0.581 | 85.45 | 15.9 |
| 15.0 | 0.14 | 0.19 | 0.24 | -0.02 | 0.00 | 0.03 | 0.63 | 0.67 | 0.65 | -0.02 | 0.00 | 0.07 | 0.659 | 0.495 | 75.21 | 12.2 |
| 15.5 | 0.30 | 0.19 | 0.24 | 0.01 | 0.00 | -0.02 | 0.66 | 0.70 | 0.63 | -0.03 | 0.01 | 0.06 | 0.691 | 0.483 | 75.85 | 10.6 |
| 16.0 | 0.29 | 0.26 | 0.34 | 0.01 | 0.00 | -0.02 | 0.66 | 0.58 | 0.63 | -0.01 | 0.00 | 0.03 | 0.702 | 0.445 | 72.11 | 9.3 |
| 16.5 | 0.34 | 0.36 | 0.35 | -0.01 | -0.01 | -0.04 | 0.55 | 0.56 | 0.62 | -0.03 | 0.00 | 0.02 | 0.716 | 0.403 | 67.41 | 7.8 |
| 17.0 | 0.42 | 0.39 | 0.37 | 0.01 | -0.01 | -0.01 | 0.52 | 0.50 | 0.54 | -0.01 | 0.00 | 0.02 | 0.722 | 0.359 | 61.79 | 6.7 |
| 17.5 | 0.44 | 0.45 | 0.41 | 0.01 | -0.01 | -0.03 | 0.52 | 0.50 | 0.48 | -0.01 | -0.01 | 0.02 | 0.742 | 0.339 | 60.17 | 5.8 |
| 18.0 | 0.48 | 0.51 | 0.48 | 0.01 | 0.01 | -0.02 | 0.49 | 0.49 | 0.46 | -0.01 | -0.01 | 0.02 | 0.766 | 0.313 | 57.11 | 4.8 |
| 18.5 | 0.52 | 0.55 | 0.52 | 0.01 | 0.00 | -0.02 | 0.43 | 0.47 | 0.43 | -0.01 | -0.01 | 0.01 | 0.781 | 0.283 | 53.02 | 3.9 |
| 19.0 | 0.57 | 0.57 | 0.58 | 0.01 | 0.00 | -0.01 | 0.43 | 0.44 | 0.44 | 0.00 | 0.01 | 0.01 | 0.804 | 0.273 | 52.53 | 3.4 |
| 19.5 | 0.63 | 0.61 | 0.61 | 0.02 | 0.00 | -0.02 | 0.42 | 0.42 | 0.43 | 0.01 | 0.00 | 0.01 | 0.825 | 0.257 | 50.88 | 2.9 |
| 20.0 | 0.68 | 0.67 | 0.65 | 0.00 | 0.00 | -0.01 | 0.44 | 0.43 | 0.42 | 0.00 | -0.01 | 0.00 | 0.854 | 0.254 | 51.41 | 2.4 |
| 20.5 | 0.69 | 0.69 | 0.66 | 0.02 | -0.01 | -0.01 | 0.44 | 0.45 | 0.44 | 0.01 | 0.00 | 0.02 | 0.863 | 0.257 | 53.34 | 2.4 |
| 21.0 | 0.69 | 0.68 | 0.67 | 0.01 | 0.00 | -0.01 | 0.44 | 0.46 | 0.44 | 0.00 | -0.01 | 0.00 | 0.865 | 0.257 | 54.72 | 2.4 |
| 21.5 | 0.73 | 0.71 | 0.70 | 0.01 | 0.00 | -0.01 | 0.47 | 0.45 | 0.43 | 0.00 | -0.01 | 0.01 | 0.883 | 0.255 | 55.56 | 2.2 |
| 22.0 | 0.74 | 0.73 | 0.73 | 0.03 | 0.00 | 0.00 | 0.47 | 0.46 | 0.46 | 0.00 | -0.01 | 0.01 | 0.895 | 0.258 | 57.61 | 2.1 |
| 22.5 | 0.73 | 0.73 | 0.72 | 0.01 | 0.01 | -0.01 | 0.48 | 0.48 | 0.45 | 0.01 | -0.01 | 0.00 | 0.892 | 0.265 | 60.44 | 2.2 |

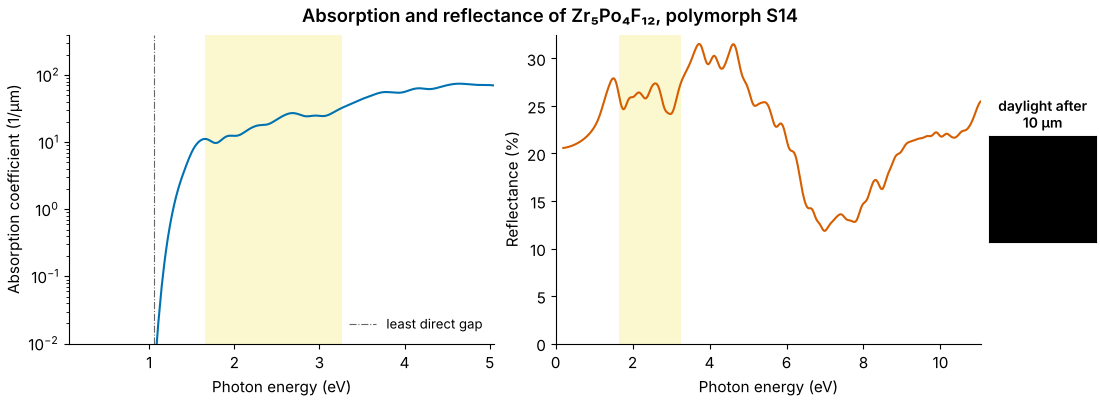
The absorption coefficient of the mean permittivity (left), and the reflectance face on as a mean over polarisations, smoothed by 0.05 eV (middle), moved up by 0.31 eV to HSE06's gap. Yellow marks the visible range. The square is the colour of daylight after 10 µm of the crystal, with no loss to reflection.

Daylight that has passed 10 µm of the crystal has the CIELAB coordinates L* 0, a* 0, b* 0, which is black. With no shift it has L* 0, a* 0, b* 0, which is black. Daylight and the eye are the CIE's standards, D65 and the observer of 1931.

These are the most prominent peaks of the mean ε₂ between bands below 11 eV, after smoothing by 0.1 eV. The shares are those of the transitions within 0.25 eV of each, by the shells on which they start and end.

| Energy (eV) | ε₂ | Largest shares |
| --- | --- | --- |
| 2.62 | 5.12 | Po p → Zr d 54% and Zr d → Zr d 19% |
| 3.68 | 7.17 | Po p → Zr d 52% and Zr d → Zr d 17% |
| 9.00 | 3.54 | F p → Zr d 32%, Po p → Zr s 9% and Po p → Zr d 8% |

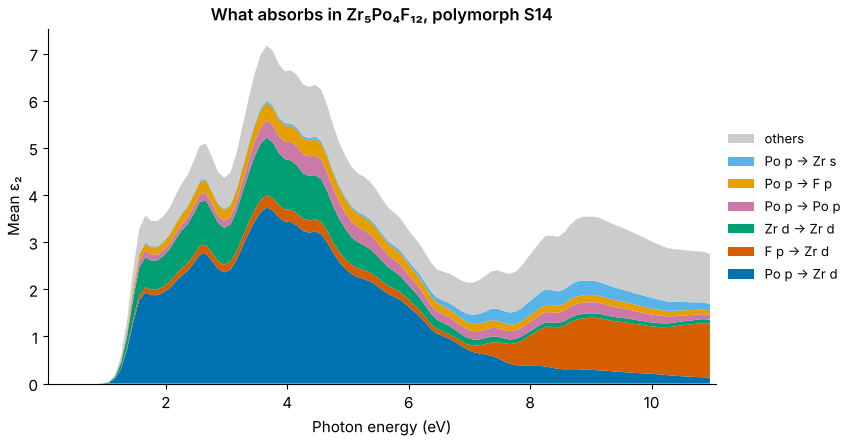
The mean ε₂, moved up by 0.31 eV to HSE06's gap, smoothed by 0.1 eV and split by the shells on which its transitions start and end. The shares are those at the coarser mesh's points, by the states' weights in the atoms' spheres.

#### Energy loss and films

A fast electron loses energy in proportion to −Im(1/ε), which peaks at a plasmon, where ε₁ passes through zero. A peak at which ε₁ stays far from zero comes from transitions between bands, and the main plasmon can lie above the range shown. Local fields, which are left out, move such peaks, and transitions above 30 eV count here only by their static part.

A free-standing film of thickness d passes the share |(1 − r²) e^(iδ) / (1 − r² e^(2iδ))|² of the light, with r = (√ε − 1)/(√ε + 1) and δ = 2π √ε d/λ. The table gives it in %, for the mean permittivity.

| Wavelength (nm) | 50 nm | 200 nm | 1000 nm |
| --- | --- | --- | --- |
| 193 | 5.1 | 0.0 | 0.0 |
| 248 | 2.7 | 0.0 | 0.0 |
| 355 | 7.1 | 0.0 | 0.0 |
| 405 | 17.9 | 0.5 | 0.0 |
| 486 | 16.3 | 0.5 | 0.0 |
| 589 | 23.0 | 3.8 | 0.0 |
| 656 | 24.5 | 5.5 | 0.0 |
| 1064 | 49.6 | 80.8 | 34.8 |
| 1550 | 71.3 | 53.0 | 41.9 |
| 2500 | 87.0 | 43.7 | 77.1 |

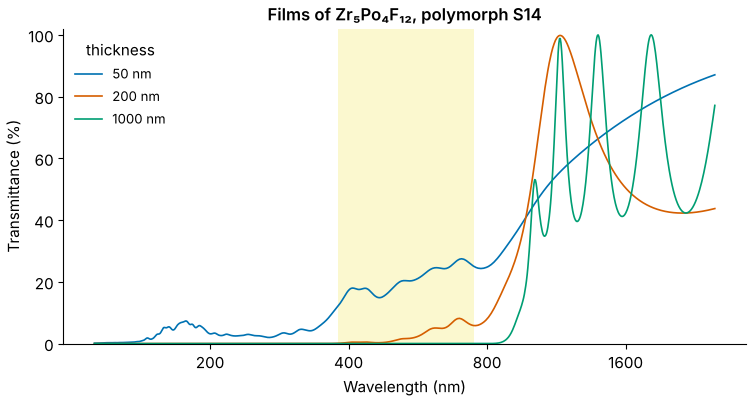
The transmittance of free-standing films of fine grains, with their interference fringes, moved up by 0.31 eV to HSE06's gap. Yellow marks the visible range.

#### Refractive index

Under the gap the principal indices are the roots of the tensor's eigenvalues, and the birefringence is the greatest less the least. The lattice's part, which lowers the index in the infrared, is left out.

| Wavelength (nm) | Least | Middle | Greatest | Mean | Birefringence |
| --- | --- | --- | --- | --- | --- |
| 1550 | 2.510 | 2.807 | 2.936 | 2.751 | 0.425 |
| 2500 | 2.471 | 2.744 | 2.853 | 2.689 | 0.382 |
| 5000 | 2.455 | 2.718 | 2.820 | 2.665 | 0.365 |

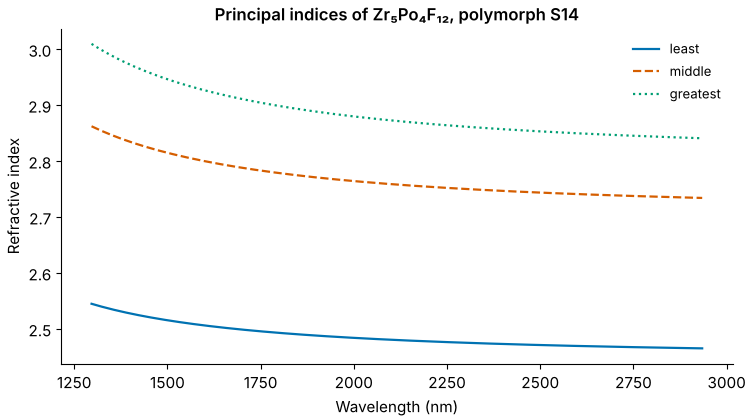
The three principal refractive indices where the crystal doesn't absorb by direct transitions, moved up by 0.31 eV to HSE06's gap. The lattice's part is left out.

Up to 0.79 eV the mean permittivity fits Sellmeier's form n² = 4.6863 + 2.3963 λ²/(λ² − 0.42622), with λ in µm, and misses by 1.6e-04 as a root mean square. From it come the group index, n − λ dn/dλ, and the dispersion of the group velocity, λ³/(2πc²) d²n/dλ². The lattice's part, which turns the dispersion negative in the infrared, is left out.

| Wavelength (nm) | Index | Group index | Dispersion (fs²/mm) |
| --- | --- | --- | --- |
| 2500 | 2.694 | 2.764 | 1010 |

#### Excitons

The gap is indirect, so this is the exciton between the two band edges, and not the one that light makes directly. The band structure's run gave the edges' curvatures along x, y and z, as inverse masses in units of the free electron's: 0.766, 0.913, 0.304 for holes and 2.373, 0.026, 0.142 for electrons. Their means are 0.661 and 0.847, so the reduced mass is μ = 1/(0.661 + 0.847) = 0.663. With the electronic permittivity ε = 7.08, the hydrogen model binds an exciton by 13.606 eV × μ/ε² = 180 meV, at a radius of 0.529 Å × ε/μ = 5.7 Å. That radius is under 8 Å, the least at which the model is trusted here, so the number only says that the exciton is tightly bound.

#### As a solar absorber

A film of thickness d with a mirror behind it absorbs the share 1 − exp(−2αd) of each energy in the standard spectrum AM1.5G (ASTM G173, 1000 W/m²), which gives its short-circuit current J. Its dark current is taken as the emission of a perfect absorber with its gap of 1.0410 eV, without spin–orbit coupling, at 300 K: J₀ = 2πq (kT)³ (x² + 2x + 2) exp(−x)/(h³c²) = 1.52e-12 mA/cm², with q the electron's charge and x the gap over kT. So a weak edge lowers the current, and isn't allowed to raise the open-circuit voltage, V = kT ln(J/J₀ + 1)/q. The efficiency is the greatest power on the diode's curve, J × V × the fill factor, over the sunlight's. All the sunlight above the gap would give 46.1 mA/cm² and 31.8%, which is Shockley and Queisser's limit. Defects, reflection and transport are left out.

| Thickness (nm) | J (mA/cm²) | Share of the light above the gap (%) | V (V) | Fill factor | Efficiency (%) |
| --- | --- | --- | --- | --- | --- |
| 50 | 24.25 | 53 | 0.786 | 0.859 | 16.4 |
| 100 | 30.93 | 67 | 0.792 | 0.859 | 21.1 |
| 200 | 34.94 | 76 | 0.795 | 0.860 | 23.9 |
| 500 | 37.77 | 82 | 0.797 | 0.860 | 25.9 |
| 1000 | 39.40 | 86 | 0.799 | 0.860 | 27.1 |
| 2000 | 40.88 | 89 | 0.799 | 0.860 | 28.1 |
| 5000 | 42.50 | 92 | 0.801 | 0.861 | 29.3 |

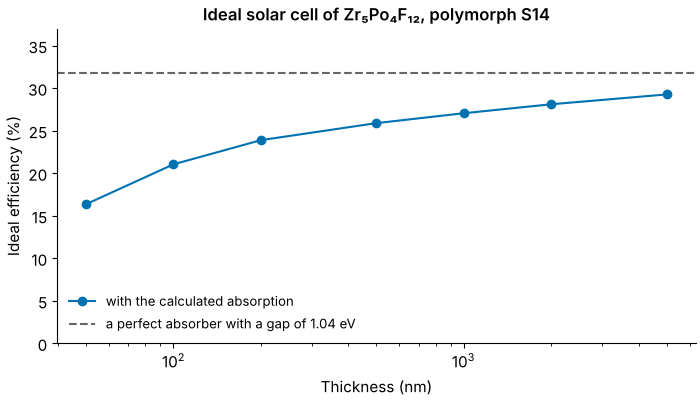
An ideal solar cell's efficiency against the film's thickness, with two passes of the light and a perfect absorber's dark current.

#### Error bars

Each value was found again from the coarser mesh's spectrum, and with the gap raised by its own error bar. Its error bar is the root of the sum of the two changes' squares. That covers the sampling of the Brillouin zone alone. The last column has each value with r²SCAN+rVV10's own gap, and so shows how much it hangs on the functional. Neither covers excitons, local fields or the lattice's motion.

|  | Finer mesh | Coarser mesh | Gap raised by its error bar | ± | With no shift |
| --- | --- | --- | --- | --- | --- |
| Mean electronic permittivity after the shift | 7.082 | 6.883 | 6.762 | 0.377 | 7.692 |
| Least principal permittivity | 6.004 | 5.895 | 5.782 | 0.247 | 6.412 |
| Greatest principal permittivity | 7.897 | 7.423 | 7.495 | 0.622 | 8.678 |
| Mean index at 1550 nm | 2.7510 | 2.6984 | 2.6673 | 0.0989 | – |
| Birefringence at 1550 nm without local fields | 0.4254 | 0.3403 | 0.3801 | 0.0964 | – |
| Energy at which absorption first reaches 1 per µm (eV) | 1.281 | 1.429 | 1.469 | 0.239 | 0.992 |
| Absorption 0.5 eV above the least direct gap (1/µm) | 9.35 | 3.09 | 10.62 | 6.39 | 7.39 |
| Absorption 1 eV above the least direct gap (1/µm) | 12.75 | 9.50 | 14.08 | 3.51 | 10.68 |
| Ideal solar efficiency of a 500 nm film (%) | 25.89 | 21.99 | 26.87 | 4.03 | 20.34 |
| Ideal solar efficiency of a 2 µm film (%) | 28.11 | 23.76 | 29.26 | 4.50 | 21.54 |
| Solar limit of a perfect absorber with the same gap (%) | 31.82 | 31.82 | 33.10 | 1.28 | 24.54 |
| Reflectance at 589 nm (%) | 26.35 | 25.97 | 25.78 | 0.69 | 26.46 |

The error bar of HSE06's gaps is the 0.1993 eV between its two meshes, and covers the mesh alone.

#### Limits

The shift rests on HSE06. Another hybrid can give another gap, which the error bars don't cover.

The exciton's radius is too small for the hydrogen model, so its binding is only a rough size.

Local fields differ between the axes, so they can change the birefringence by far more than its error bar here. A self-consistent response to a field includes them, and this spectrum doesn't.

Gaussians at a few k-points give the absorption just above the edge as separate bumps, and what they spill under the least direct gap is cut from ε₂ but kept in ε₁. So the onset and any thin film's efficiency are rough.



Further known sources of error: the limited number of empty bands.
